# Simulated properties of TiSi3PbSe9, polymorph S59

The nominal charges in TiSi3PbSe9 are Ti +4, Si +4, Pb +2 and Se -2. A structure search gave the polymorphs and their orderings their names. “The learned potential” is the interatomic potential of that search. Our DFT code, like VASP, is a plane-wave DFT code. These logs supplement a report on the compound, whose other calculations supply the inputs that aren't derived here.

S59, an ordered state, as relaxed in r²SCAN+rVV10 with no U, in fractional coordinates:
P1; a 6.364, b 10.510, c 13.071, α 112.6, β 98.9, γ 92.5
Ti 0.504 0.514 0.120
Ti 0.998 0.375 0.112
Si 0.535 0.910 0.200
Si 0.297 0.080 0.645
Si 0.052 0.846 0.674
Si 0.793 0.601 0.677
Si 0.539 0.336 0.648
Si 0.046 0.115 0.217
Pb 0.044 0.712 0.073
Pb 0.516 0.148 0.081
Se 0.698 0.812 0.683
Se 0.893 0.966 0.282
Se 0.014 0.082 0.033
Se 0.234 0.053 0.804
Se 0.120 0.873 0.516
Se 0.649 0.126 0.636
Se 0.473 0.826 0.013
Se 0.403 0.752 0.257
Se 0.398 0.117 0.300
Se 0.179 0.277 0.629
Se 0.386 0.417 0.236
Se 0.181 0.442 0.973
Se 0.688 0.528 0.808
Se 0.631 0.414 0.519
Se 0.156 0.649 0.694
Se 0.667 0.325 0.972
Se 0.912 0.319 0.283
Se 0.888 0.599 0.225
Ti has 5 or 6 Se at 2.31–2.86 Å; Si has 4 Se at 2.21–2.35 Å; Pb has 5 or 8 Se at 2.87–3.52 Å (uncounted ones from 3.59).
By those neighbours, the Ti polyhedra share edges with one another and form chains; the Si polyhedra share corners and edges with one another and form chains; the Pb polyhedra share corners with one another and form chains. All the bonds between cations and anions together form sheets.

A calculation below may use another cell or other axes, or relax the structure again.

## Charges and bonding of TiSi3PbSe9 in polymorph S59

It is one ordered structure, in space group P1.

Bader's analysis divides space at the surfaces across which the electron density has no gradient, so that each nucleus has a basin. The basins were found in the density of all electrons, rebuilt from the projector-augmented waves, with the weights of Yu and Trinkle in critic2. The smooth valence density was then added up in them, since a grid can't resolve the cusps at the nuclei.

The cell has 28 atoms, and these vectors in Å, which fix the axes x, y and z and all fractional coordinates: a₁ = (6.3638, 0.0092, -0.0141); a₂ = (-0.4764, 10.4988, 0.0435); a₃ = (-1.9899, -5.1745, 11.8371). The density is that of r²SCAN+rVV10 in VASP at 600 eV, on a 3×2×2 mesh of k-points, and is tabulated on a grid of 96×160×192 points.

```
       N       E                     dE             d eps       ncg     rms          rms(c)
DAV:   1    -0.467891325043E+03   -0.46789E+03   -0.95360E+00  3096   0.317E+01    0.814E+00
DAV:   2    -0.466648875395E+03    0.12424E+01   -0.55889E+00  3192   0.263E+01    0.858E+00
DAV:   3    -0.465773958611E+03    0.87492E+00   -0.39395E+00  3056   0.258E+01    0.315E+00
DAV:   4    -0.465732536449E+03    0.41422E-01   -0.63380E-01  3288   0.612E+00    0.152E+00
DAV:   5    -0.465731550194E+03    0.98626E-03   -0.15940E-01  3144   0.318E+00    0.978E-01
DAV:   6    -0.465716386047E+03    0.15164E-01   -0.69964E-02  3248   0.257E+00    0.383E-01
DAV:   7    -0.465715647661E+03    0.73839E-03   -0.15642E-02  3024   0.968E-01    0.866E-02
DAV:   8    -0.465715733980E+03   -0.86319E-04   -0.20843E-03  3424   0.255E-01    0.397E-02
DAV:   9    -0.465715738147E+03   -0.41668E-05   -0.33031E-04  3248   0.127E-01    0.266E-02
DAV:  10    -0.465715737481E+03    0.66627E-06   -0.10314E-04  2888   0.808E-02    0.139E-02
DAV:  11    -0.465715732691E+03    0.47891E-05   -0.15071E-05  1728   0.495E-02
   1 F= -.46571573E+03 E0= -.46571573E+03  d E =-.259809E-25
```

This is critic2's table, with the atoms in order of atomic number. Volumes are in bohr³, each of 0.14818 Å³. The last column has the valence electrons in each basin, and the columns cp, ncp and mult, which label the sites, aren't used. Nor are Pop and Lap, the sums of the whole density and its Laplacian, which the cusps spoil.

```
* Integrated atomic properties
# Integrable properties 1 to 4
# Id   cp   ncp   Name  Z   mult     Volume            Pop             Lap          electrons
  1    1    1      Si   14  --   5.83369914E+01  1.16800648E+01 -1.56097279E-01  1.94219380E+00
  2    2    2      Si   14  --   6.34032241E+01  1.18167470E+01  7.50123894E-01  1.92547642E+00
  3    3    3      Si   14  --   6.42772814E+01  1.17955159E+01  8.68625979E-01  1.91923130E+00
  4    4    4      Si   14  --   6.43112448E+01  1.25119434E+01  1.19037747E+00  1.91951466E+00
  5    5    5      Si   14  --   6.24909527E+01  1.16984157E+01  1.08971123E-01  1.91945366E+00
  6    6    6      Si   14  --   6.15106234E+01  1.16800341E+01 -3.01517420E-01  1.96300163E+00
  7    7    7      Ti   22  --   7.43065894E+01  2.01239399E+01  3.42499386E-01  1.03575293E+01
  8    8    8      Ti   22  --   6.97143996E+01  2.00243756E+01 -3.64152528E-01  1.03186660E+01
  9    9    9      Se   34  --   2.87889389E+02  3.76091135E+01  2.55226329E+00  7.05580228E+00
  10   10   10     Se   34  --   2.33307018E+02  3.36626988E+01  2.30291483E-01  7.04510720E+00
  11   11   11     Se   34  --   2.40695858E+02  3.40426315E+01 -8.48807776E+00  7.03370276E+00
  12   12   12     Se   34  --   2.41481258E+02  3.36312011E+01 -1.07563604E-01  7.04788553E+00
  13   13   13     Se   34  --   2.80039831E+02  3.35698197E+01 -3.55241504E-01  7.01249585E+00
  14   14   14     Se   34  --   2.68503009E+02  3.60001785E+01 -1.70068510E+00  7.03949854E+00
  15   15   15     Se   34  --   2.62458729E+02  3.35676927E+01 -1.24936848E+00  7.04676171E+00
  16   16   16     Se   34  --   2.39960496E+02  3.37618070E+01  2.82417357E-01  6.97036083E+00
  17   17   17     Se   34  --   2.23487438E+02  3.38421526E+01  5.46770376E-01  7.01466665E+00
  18   18   18     Se   34  --   2.65538454E+02  3.39686724E+01 -4.78550470E-01  7.04130203E+00
  19   19   19     Se   34  --   2.23137896E+02  3.38646915E+01 -1.12831972E+00  6.77142291E+00
  20   20   20     Se   34  --   2.31856425E+02  3.36921570E+01  6.32091979E-01  6.85478621E+00
  21   21   21     Se   34  --   2.44481418E+02  3.42513403E+01 -2.18667171E+00  7.04635733E+00
  22   22   22     Se   34  --   2.65049751E+02  3.35038937E+01 -4.70616106E-01  7.02080764E+00
  23   23   23     Se   34  --   2.78539871E+02  3.67871953E+01  3.19035969E+00  7.04967136E+00
  24   24   24     Se   34  --   2.19527027E+02  3.49295073E+01  8.48645757E-01  6.84972013E+00
  25   25   25     Se   34  --   2.40535115E+02  3.37817359E+01  1.05338042E+00  6.94115890E+00
  26   26   26     Se   34  --   2.24093654E+02  3.40547527E+01 -1.21914475E+00  6.83709116E+00
  27   27   27     Pb   82  --   1.90850610E+02  8.66819640E+01  5.65573643E+00  1.50428328E+01
  28   28   28     Pb   82  --   1.65099313E+02  7.45190239E+01 -4.65482071E-02  1.50135016E+01
------------------------------------------------------------------------------------------------
  Sum                            5.34488386E+03  8.91053266E+02 -5.88146892E-12  1.88000000E+02
```

critic2 took 12.4 s, reading the grids included, with 16 threads (AMD EPYC).

The basins hold 188.000 of the cell's 188 valence electrons, and fill 792.03 of its 792.03 Å³. An atom's charge is the valence count that the calculation gives it, less the electrons N in its basin. Its radius is that of a sphere of the basin's volume.

| Site | Atoms | Fractional position | Valence | N | Charge (e) | Volume (Å³) | Radius (Å) |
| --- | --- | --- | --- | --- | --- | --- | --- |
| Ti1 | 1 | 0.504 0.514 0.120 | 12 | 10.357 | +1.643 | 11.01 | 1.38 |
| Ti2 | 1 | 0.998 0.375 0.112 | 12 | 10.319 | +1.681 | 10.33 | 1.35 |
| Si1 | 1 | 0.535 0.910 0.200 | 4 | 1.942 | +2.058 | 8.64 | 1.27 |
| Si2 | 1 | 0.297 0.080 0.645 | 4 | 1.925 | +2.075 | 9.40 | 1.31 |
| Si3 | 1 | 0.052 0.846 0.674 | 4 | 1.919 | +2.081 | 9.52 | 1.31 |
| Si4 | 1 | 0.793 0.601 0.677 | 4 | 1.919 | +2.080 | 9.53 | 1.32 |
| Si5 | 1 | 0.539 0.336 0.648 | 4 | 1.919 | +2.080 | 9.26 | 1.30 |
| Si6 | 1 | 0.046 0.115 0.217 | 4 | 1.963 | +2.037 | 9.11 | 1.30 |
| Pb1 | 1 | 0.044 0.712 0.073 | 16 | 15.043 | +0.957 | 28.28 | 1.89 |
| Pb2 | 1 | 0.516 0.148 0.081 | 16 | 15.014 | +0.986 | 24.47 | 1.80 |
| Se1 | 1 | 0.698 0.812 0.683 | 6 | 7.056 | -1.056 | 42.66 | 2.17 |
| Se2 | 1 | 0.893 0.966 0.282 | 6 | 7.045 | -1.045 | 34.57 | 2.02 |
| Se3 | 1 | 0.014 0.082 0.033 | 6 | 7.034 | -1.034 | 35.67 | 2.04 |
| Se4 | 1 | 0.234 0.053 0.804 | 6 | 7.048 | -1.048 | 35.78 | 2.04 |
| Se5 | 1 | 0.120 0.873 0.516 | 6 | 7.013 | -1.013 | 41.50 | 2.15 |
| Se6 | 1 | 0.649 0.126 0.636 | 6 | 7.040 | -1.040 | 39.79 | 2.12 |
| Se7 | 1 | 0.473 0.826 0.013 | 6 | 7.047 | -1.047 | 38.89 | 2.10 |
| Se8 | 1 | 0.403 0.752 0.257 | 6 | 6.970 | -0.970 | 35.56 | 2.04 |
| Se9 | 1 | 0.398 0.117 0.300 | 6 | 7.015 | -1.015 | 33.12 | 1.99 |
| Se10 | 1 | 0.179 0.277 0.629 | 6 | 7.041 | -1.041 | 39.35 | 2.11 |
| Se11 | 1 | 0.386 0.417 0.236 | 6 | 6.771 | -0.771 | 33.07 | 1.99 |
| Se12 | 1 | 0.181 0.442 0.973 | 6 | 6.855 | -0.855 | 34.36 | 2.02 |
| Se13 | 1 | 0.688 0.528 0.808 | 6 | 7.046 | -1.046 | 36.23 | 2.05 |
| Se14 | 1 | 0.631 0.414 0.519 | 6 | 7.021 | -1.021 | 39.28 | 2.11 |
| Se15 | 1 | 0.156 0.649 0.694 | 6 | 7.050 | -1.050 | 41.28 | 2.14 |
| Se16 | 1 | 0.667 0.325 0.972 | 6 | 6.850 | -0.850 | 32.53 | 1.98 |
| Se17 | 1 | 0.912 0.319 0.283 | 6 | 6.941 | -0.941 | 35.64 | 2.04 |
| Se18 | 1 | 0.888 0.599 0.225 | 6 | 6.837 | -0.837 | 33.21 | 1.99 |

For an error bar the charges were found again in r²SCAN with lighter settings: 500 eV, a 2×2×1 mesh, a grid of 80×128×160 points and no rVV10.

```
* Integrated atomic properties
# Integrable properties 1 to 4
# Id   cp   ncp   Name  Z   mult     Volume            Pop             Lap          electrons
  1    1    1      Si   14  --   5.86451173E+01  1.17576604E+01 -1.25148563E+00  1.95409765E+00
  2    2    2      Si   14  --   6.34899067E+01  1.20062747E+01  7.33862092E-01  1.93429670E+00
  3    3    3      Si   14  --   6.43870163E+01  1.18570078E+01  2.52457000E-01  1.92848384E+00
  4    4    4      Si   14  --   6.44044634E+01  1.16283969E+01 -1.27696264E-01  1.92887260E+00
  5    5    5      Si   14  --   6.25124636E+01  1.21575213E+01 -4.45172705E-01  1.92646505E+00
  6    6    6      Si   14  --   6.16913590E+01  1.18329421E+01 -5.28861291E-01  1.97160502E+00
  7    7    7      Ti   22  --   7.44348386E+01  1.95474487E+01 -7.61461947E-02  1.03552763E+01
  8    8    8      Ti   22  --   6.97433238E+01  2.83138192E+01  4.72183633E+00  1.03153347E+01
  9    9    9      Se   34  --   2.87737125E+02  3.39656392E+01  5.68134778E+00  7.05126195E+00
  10   10   10     Se   34  --   2.33249480E+02  3.34304805E+01  1.03319213E+00  7.04258746E+00
  11   11   11     Se   34  --   2.41047255E+02  3.38355364E+01 -5.88386390E+00  7.04175523E+00
  12   12   12     Se   34  --   2.41431883E+02  3.40137125E+01 -1.24276708E+00  7.04398984E+00
  13   13   13     Se   34  --   2.80257326E+02  3.34681411E+01 -9.27449801E-01  7.00843175E+00
  14   14   14     Se   34  --   2.68479441E+02  3.83382660E+01 -2.06984114E+00  7.03485860E+00
  15   15   15     Se   34  --   2.62319218E+02  3.44979690E+01 -6.94701267E+00  7.04244679E+00
  16   16   16     Se   34  --   2.39785173E+02  3.64423182E+01 -2.95729619E+00  6.97015703E+00
  17   17   17     Se   34  --   2.23492649E+02  4.60696012E+01  2.16267322E+00  7.01418612E+00
  18   18   18     Se   34  --   2.65480680E+02  3.34200282E+01 -7.93410069E-01  7.03675437E+00
  19   19   19     Se   34  --   2.23088730E+02  3.33317629E+01  6.60254574E+00  6.77195894E+00
  20   20   20     Se   34  --   2.31928376E+02  3.32327981E+01  7.48984878E-01  6.85944853E+00
  21   21   21     Se   34  --   2.44511765E+02  3.36662489E+01  8.18670130E-01  7.04160297E+00
  22   22   22     Se   34  --   2.65180026E+02  3.38419565E+01  5.04903101E-01  7.01591216E+00
  23   23   23     Se   34  --   2.78424735E+02  3.39637165E+01  1.18784118E+00  7.04535129E+00
  24   24   24     Se   34  --   2.19698365E+02  3.32339733E+01  8.54198045E-01  6.85285393E+00
  25   25   25     Se   34  --   2.40308190E+02  3.66361371E+01 -1.05946015E+01  6.93495814E+00
  26   26   26     Se   34  --   2.23880218E+02  3.41983292E+01  3.52394729E+00  6.83986171E+00
  27   27   27     Pb   82  --   1.90601692E+02  7.41590928E+01  1.03398521E+00  1.50359298E+01
  28   28   28     Pb   82  --   1.64673051E+02  8.51684223E+01  3.98516035E+00  1.50012643E+01
------------------------------------------------------------------------------------------------
  Sum                            5.34488386E+03  9.08015201E+02  1.64277481E-11  1.88000003E+02
```

critic2 took 3.9 s, reading the grids included, with 16 threads (AMD EPYC).

Then they were found with those settings in the hybrid HSE06.

```
       N       E                     dE             d eps       ncg     rms          rms(c)
DAV:   1    -0.167271838361E+03   -0.16727E+03   -0.85956E+00  1616   0.266E+01    0.299E+00
DAV:   2    -0.167138326330E+03    0.13351E+00   -0.40273E-01  1676   0.645E+00    0.216E+00
DAV:   3    -0.167098319151E+03    0.40007E-01   -0.18051E-01  1700   0.352E+00    0.164E+00
DAV:   4    -0.167074842747E+03    0.23476E-01   -0.47230E-02  1648   0.193E+00    0.118E+00
DAV:   5    -0.167068115853E+03    0.67269E-02   -0.22287E-02  1576   0.111E+00    0.853E-01
DAV:   6    -0.167066688344E+03    0.14275E-02   -0.65930E-03  1260   0.658E-01    0.631E-01
DAV:   7    -0.167065525937E+03    0.11624E-02   -0.20872E-03   936   0.463E-01    0.463E-01
DAV:   8    -0.167065227278E+03    0.29866E-03   -0.10215E-03   680   0.274E-01    0.344E-01
DAV:   9    -0.167065019541E+03    0.20774E-03   -0.48467E-04   572   0.300E-01    0.254E-01
DAV:  10    -0.167064943629E+03    0.75912E-04   -0.40394E-04   576   0.194E-01    0.188E-01
DAV:  11    -0.167064918106E+03    0.25523E-04   -0.27215E-04   560   0.212E-01    0.138E-01
DAV:  12    -0.167064910528E+03    0.75773E-05   -0.19711E-04   540   0.169E-01    0.103E-01
DAV:  13    -0.167064912990E+03   -0.24616E-05   -0.15847E-04   528   0.171E-01    0.755E-02
DAV:  14    -0.167064919432E+03   -0.64425E-05   -0.13008E-04   524   0.136E-01
   1 F= -.16706492E+03 E0= -.16706492E+03  d E =-.114325E-38
```

```
* Integrated atomic properties
# Integrable properties 1 to 4
# Id   cp   ncp   Name  Z   mult     Volume            Pop             Lap          electrons
  1    1    1      Si   14  --   5.87798075E+01  1.17717081E+01 -9.36993522E-01  1.96811912E+00
  2    2    2      Si   14  --   6.34345026E+01  1.20180530E+01  9.80117071E-01  1.94628925E+00
  3    3    3      Si   14  --   6.43260351E+01  1.18691188E+01  4.42785476E-01  1.94079092E+00
  4    4    4      Si   14  --   6.43596132E+01  1.16410326E+01 -7.28488989E-02  1.94167463E+00
  5    5    5      Si   14  --   6.24636823E+01  1.21692587E+01 -3.30916566E-01  1.93839264E+00
  6    6    6      Si   14  --   6.16930593E+01  1.18445381E+01 -3.42720139E-01  1.98322712E+00
  7    7    7      Ti   22  --   7.41973612E+01  1.95043239E+01 -1.33063314E-01  1.03111201E+01
  8    8    8      Ti   22  --   6.96362940E+01  2.82658708E+01  4.43652668E+00  1.02701038E+01
  9    9    9      Se   34  --   2.87825772E+02  3.39585794E+01  5.52612610E+00  7.04548941E+00
  10   10   10     Se   34  --   2.33586691E+02  3.34331277E+01  9.61630773E-01  7.04421555E+00
  11   11   11     Se   34  --   2.41568607E+02  3.38449940E+01 -6.06185311E+00  7.05012481E+00
  12   12   12     Se   34  --   2.41546028E+02  3.40104887E+01 -1.43672600E+00  7.04131984E+00
  13   13   13     Se   34  --   2.80226373E+02  3.34613019E+01 -9.01187906E-01  7.00248323E+00
  14   14   14     Se   34  --   2.68618377E+02  3.83321941E+01 -2.10831444E+00  7.02977927E+00
  15   15   15     Se   34  --   2.63307498E+02  3.45078227E+01 -7.37471947E+00  7.05093684E+00
  16   16   16     Se   34  --   2.40211499E+02  3.64529879E+01 -2.92269535E+00  6.97986532E+00
  17   17   17     Se   34  --   2.23896485E+02  4.60753695E+01  1.31035470E+00  7.01912247E+00
  18   18   18     Se   34  --   2.65609021E+02  3.34136819E+01 -7.45366650E-01  7.03130096E+00
  19   19   19     Se   34  --   2.23261246E+02  3.33477767E+01  5.61734020E+00  6.78759465E+00
  20   20   20     Se   34  --   2.32291640E+02  3.32541632E+01  7.57124144E-01  6.87954050E+00
  21   21   21     Se   34  --   2.44648916E+02  3.36636808E+01  7.15368819E-01  7.03946248E+00
  22   22   22     Se   34  --   2.65185212E+02  3.38362093E+01  4.85722415E-01  7.01075778E+00
  23   23   23     Se   34  --   2.78450161E+02  3.39566633E+01  1.03293539E+00  7.03950581E+00
  24   24   24     Se   34  --   2.20169196E+02  3.32567092E+01 -1.46292674E-01  6.87439828E+00
  25   25   25     Se   34  --   2.40539582E+02  3.66432434E+01 -9.85648328E+00  6.94102707E+00
  26   26   26     Se   34  --   2.24316395E+02  3.42216982E+01  2.99083419E+00  6.86185709E+00
  27   27   27     Pb   82  --   1.88352488E+02  7.41262410E+01  1.01058063E+00  1.50028847E+01
  28   28   28     Pb   82  --   1.62382324E+02  8.51349078E+01  7.10273474E+00  1.49686192E+01
------------------------------------------------------------------------------------------------
  Sum                            5.34488386E+03  9.08015745E+02 -4.80415707E-12  1.88000003E+02
```

The error bar is the root of the sum of the squares of the two changes in each element's mean. It covers the settings and the choice between these two functionals, and not the choice of how to divide space.

| Element | First run (e) | Lighter settings (e) | HSE06 (e) | ± |
| --- | --- | --- | --- | --- |
| Ti | +1.662 | +1.665 | +1.709 | 0.045 |
| Si | +2.069 | +2.059 | +2.047 | 0.015 |
| Pb | +0.972 | +0.981 | +1.014 | 0.034 |
| Se | -0.982 | -0.980 | -0.985 | 0.005 |

Hirshfeld's rule divides space otherwise. It shares the density at each point among the atoms in proportion to their free, neutral densities, and usually gives smaller charges. Here it was applied to the smooth valence density of the first run.

```
* Integrated atomic properties
# Integrable properties 1 to 4
# Id   cp   ncp   Name  Z   mult     Volume            Pop             Lap          electrons
  1    1    1      Si   14  --   1.33746926E+02  1.36163217E+01  1.77837865E+00  3.84247591E+00
  2    2    2      Si   14  --   1.51813589E+02  1.37188745E+01  1.79901814E+00  3.79246267E+00
  3    3    3      Si   14  --   1.60884823E+02  1.37046957E+01  1.79772470E+00  3.79315183E+00
  4    4    4      Si   14  --   1.60936022E+02  1.44241466E+01  1.79921576E+00  3.79638776E+00
  5    5    5      Si   14  --   1.50281072E+02  1.36059535E+01  1.79994461E+00  3.79172636E+00
  6    6    6      Si   14  --   1.35297569E+02  1.35779780E+01  1.76547207E+00  3.82596180E+00
  7    7    7      Ti   22  --   1.59589045E+02  2.15860433E+01  1.78752568E+00  1.17421677E+01
  8    8    8      Ti   22  --   1.47240267E+02  2.15340670E+01  1.89336773E+00  1.17522960E+01
  9    9    9      Se   34  --   2.31645953E+02  3.66381755E+01 -9.36816283E-01  6.10258760E+00
  10   10   10     Se   34  --   1.92842356E+02  3.26970370E+01 -9.65579833E-01  6.09852212E+00
  11   11   11     Se   34  --   1.93957820E+02  3.31592176E+01 -9.83458088E-01  6.17055790E+00
  12   12   12     Se   34  --   1.97132973E+02  3.26621659E+01 -9.53871457E-01  6.09749646E+00
  13   13   13     Se   34  --   2.36381477E+02  3.26270588E+01 -8.67516522E-01  6.08734349E+00
  14   14   14     Se   34  --   2.21215735E+02  3.50403368E+01 -9.16522619E-01  6.09718663E+00
  15   15   15     Se   34  --   2.12090139E+02  3.27249339E+01 -8.75918210E-01  6.21986448E+00
  16   16   16     Se   34  --   2.00260130E+02  3.28925075E+01 -8.98823911E-01  6.12571075E+00
  17   17   17     Se   34  --   1.85285347E+02  3.29141231E+01 -9.60928990E-01  6.10451201E+00
  18   18   18     Se   34  --   2.19350577E+02  3.30067223E+01 -9.05350998E-01  6.09693982E+00
  19   19   19     Se   34  --   1.88901478E+02  3.32212561E+01 -7.49340733E-01  6.16301000E+00
  20   20   20     Se   34  --   1.92135583E+02  3.29975123E+01 -7.94998131E-01  6.19205428E+00
  21   21   21     Se   34  --   1.99591299E+02  3.32825313E+01 -9.61271796E-01  6.09591066E+00
  22   22   22     Se   34  --   2.23251528E+02  3.25537520E+01 -8.64356143E-01  6.08869522E+00
  23   23   23     Se   34  --   2.24808000E+02  3.58185940E+01 -9.33415895E-01  6.09870642E+00
  24   24   24     Se   34  --   1.81751187E+02  3.42445773E+01 -8.21092841E-01  6.19681607E+00
  25   25   25     Se   34  --   2.02193680E+02  3.29524703E+01 -8.59008522E-01  6.13510666E+00
  26   26   26     Se   34  --   1.85436606E+02  3.33730121E+01 -8.07646465E-01  6.18839257E+00
  27   27   27     Pb   82  --   2.41832251E+02  8.73038902E+01  7.96159463E-01  1.56500047E+01
  28   28   28     Pb   82  --   2.15030434E+02  7.51753116E+01  8.39110636E-01  1.56539524E+01
------------------------------------------------------------------------------------------------
  Sum                            5.34488386E+03  8.91053266E+02  3.16062732E-11  1.88000000E+02
```

critic2 took 15.9 s, reading the grids included, with 16 threads (AMD EPYC).

| Element | Valence | Mean N | Hirshfeld charge (e) | Bader charge (e) |
| --- | --- | --- | --- | --- |
| Ti | 12 | 11.747 | +0.253 | +1.662 |
| Si | 4 | 3.807 | +0.193 | +2.069 |
| Pb | 16 | 15.652 | +0.348 | +0.972 |
| Se | 6 | 6.131 | -0.131 | -0.982 |

The nominal charges are oxidation states that were assumed with the composition, and not calculated, so they need not be this structure's. Against them the mean Bader charges are Ti +1.66 for +4 (42%), Si +2.07 for +4 (52%), Pb +0.97 for +2 (49%) and Se -0.98 for -2 (49%).

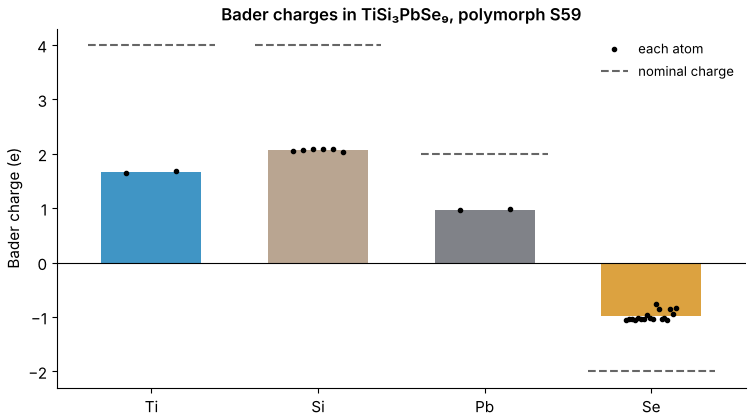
The Bader charge of each atom (dots) and each element's mean (bars), with the assumed nominal charges (dashed).

Neighbours are pairs with no third atom in the sphere that they span, and within 1.2 times either atom's nearest distance, with each distance scaled by the two covalent radii. A contact with under a fifth of the density of the densest one between the same elements is left out, as is one whose line dips twice. Along each pair's straight line the density of all electrons was interpolated, and its least value found. That lies close to the bond critical point of an unbent bond. It is low where closed shells touch, and higher where electrons are shared. Its place divides the distance into two radii.

| Pair | Distance (Å) | In the cell | Least density (e/Å³) | First radius (Å) | Second radius (Å) |
| --- | --- | --- | --- | --- | --- |
| Si1–Se7 | 2.209 | 1 | 0.699 | 0.82 | 1.39 |
| Si6–Se17 | 2.242 | 1 | 0.676 | 0.81 | 1.43 |
| Si1–Se8 | 2.253 | 1 | 0.660 | 0.81 | 1.44 |
| Si6–Se3 | 2.261 | 1 | 0.651 | 0.84 | 1.42 |
| Si5–Se14 | 2.281 | 1 | 0.639 | 0.82 | 1.46 |
| Si4–Se14 | 2.286 | 1 | 0.637 | 0.85 | 1.44 |
| Si2–Se5 | 2.289 | 1 | 0.631 | 0.85 | 1.44 |
| Si3–Se4 | 2.291 | 1 | 0.628 | 0.82 | 1.47 |
| Si4–Se13 | 2.293 | 1 | 0.626 | 0.85 | 1.44 |
| Si4–Se1 | 2.294 | 1 | 0.624 | 0.83 | 1.47 |
| Si5–Se10 | 2.294 | 1 | 0.624 | 0.83 | 1.47 |
| Si3–Se5 | 2.295 | 1 | 0.627 | 0.85 | 1.45 |
| Si3–Se15 | 2.295 | 1 | 0.624 | 0.83 | 1.47 |
| Si2–Se6 | 2.296 | 1 | 0.623 | 0.85 | 1.45 |
| Si3–Se1 | 2.296 | 1 | 0.621 | 0.83 | 1.47 |
| Si2–Se10 | 2.297 | 1 | 0.623 | 0.85 | 1.45 |
| Si5–Se6 | 2.297 | 1 | 0.622 | 0.85 | 1.45 |
| Si4–Se15 | 2.299 | 1 | 0.619 | 0.83 | 1.47 |
| Si2–Se4 | 2.302 | 1 | 0.617 | 0.83 | 1.47 |
| Si6–Se2 | 2.305 | 1 | 0.600 | 0.83 | 1.48 |
| Si5–Se13 | 2.308 | 1 | 0.607 | 0.85 | 1.45 |
| Si1–Se2 | 2.309 | 1 | 0.604 | 0.83 | 1.48 |
| Si6–Se9 | 2.334 | 1 | 0.583 | 0.86 | 1.47 |
| Si1–Se9 | 2.351 | 1 | 0.558 | 0.87 | 1.48 |
| Ti1–Se11 | 2.313 | 1 | 0.665 | 1.09 | 1.23 |
| Ti2–Se18 | 2.446 | 1 | 0.521 | 1.13 | 1.32 |
| Ti1–Se12 | 2.458 | 1 | 0.500 | 1.13 | 1.33 |
| Ti2–Se16 | 2.458 | 1 | 0.504 | 1.13 | 1.33 |
| Ti1–Se18 | 2.545 | 1 | 0.413 | 1.15 | 1.40 |
| Ti1–Se16 | 2.571 | 1 | 0.395 | 1.16 | 1.41 |
| Ti2–Se12 | 2.591 | 1 | 0.383 | 1.17 | 1.43 |
| Ti1–Se8 | 2.628 | 1 | 0.355 | 1.18 | 1.45 |
| Ti2–Se17 | 2.637 | 1 | 0.363 | 1.19 | 1.45 |
| Ti2–Se11 | 2.649 | 1 | 0.335 | 1.19 | 1.46 |
| Ti2–Se3 | 2.860 | 1 | 0.231 | 1.26 | 1.60 |
| Pb1–Se12 | 2.869 | 1 | 0.295 | 1.41 | 1.46 |
| Pb1–Se8 | 2.939 | 1 | 0.270 | 1.41 | 1.53 |
| Pb1–Se18 | 2.946 | 1 | 0.259 | 1.44 | 1.50 |
| Pb2–Se16 | 2.951 | 1 | 0.257 | 1.45 | 1.51 |
| Pb2–Se11 | 3.025 | 1 | 0.221 | 1.48 | 1.54 |
| Pb2–Se7 | 3.135 | 1 | 0.189 | 1.54 | 1.60 |
| Pb2–Se3 | 3.151 | 1 | 0.182 | 1.54 | 1.61 |
| Pb2–Se9 | 3.205 | 1 | 0.166 | 1.54 | 1.67 |
| Pb2–Se17 | 3.232 | 1 | 0.164 | 1.55 | 1.68 |
| Pb1–Se7 | 3.253 | 1 | 0.156 | 1.56 | 1.69 |
| Pb1–Se2 | 3.312 | 1 | 0.136 | 1.59 | 1.72 |
| Pb2–Se3 | 3.374 | 1 | 0.119 | 1.65 | 1.72 |
| Pb2–Se4 | 3.515 | 1 | 0.081 | 1.72 | 1.79 |
| Si1–Pb2 | 3.410 | 1 | 0.105 | 1.67 | 1.74 |
| Ti2–Pb2 | 3.674 | 1 | 0.083 | 1.76 | 1.91 |
| Ti1–Pb2 | 3.688 | 1 | 0.100 | 1.84 | 1.84 |
| Ti1–Pb1 | 3.774 | 1 | 0.102 | 1.89 | 1.89 |
| Ti2–Pb1 | 3.774 | 1 | 0.102 | 1.89 | 1.89 |

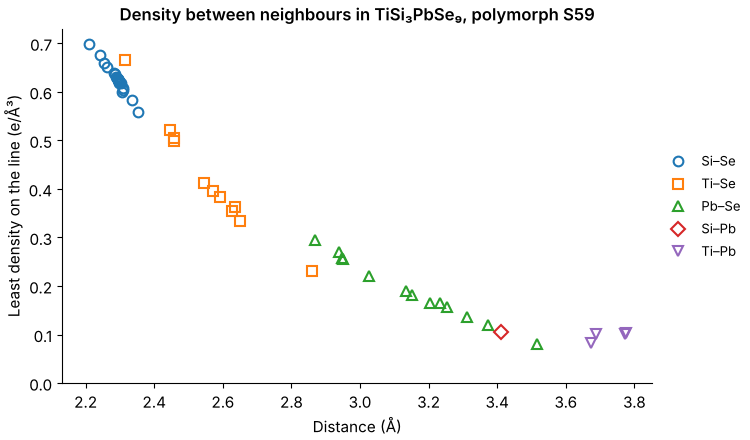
The least electron density on the straight line between each pair of neighbours, against their distance.

This is the density in e/Å³ along the densest contact of each pair of elements, against the share of the way from the first atom to the second.

| Share | Si–Se, 2.21 Å | Ti–Se, 2.31 Å | Pb–Se, 2.87 Å | Si–Pb, 3.41 Å | Ti–Pb, 3.77 Å |
| --- | --- | --- | --- | --- | --- |
| 0.15 | 13.5 | 10.5 | 21.2 | 1.69 | 4.16 |
| 0.20 | 3.78 | 7.14 | 8.79 | 0.489 | 1.25 |
| 0.25 | 1.32 | 4.02 | 3.47 | 0.331 | 0.386 |
| 0.30 | 0.788 | 2.11 | 1.46 | 0.253 | 0.18 |
| 0.35 | 0.701 | 1.18 | 0.716 | 0.189 | 0.129 |
| 0.40 | 0.707 | 0.795 | 0.425 | 0.142 | 0.113 |
| 0.45 | 0.734 | 0.673 | 0.315 | 0.113 | 0.105 |
| 0.50 | 0.781 | 0.682 | 0.296 | 0.106 | 0.102 |
| 0.55 | 0.859 | 0.768 | 0.336 | 0.124 | 0.108 |
| 0.60 | 0.975 | 0.912 | 0.428 | 0.182 | 0.132 |
| 0.65 | 1.17 | 1.12 | 0.586 | 0.323 | 0.2 |
| 0.70 | 1.66 | 1.54 | 0.83 | 0.658 | 0.384 |
| 0.75 | 3.39 | 2.83 | 1.28 | 1.56 | 0.919 |
| 0.80 | 10.3 | 8.23 | 2.86 | 4.37 | 2.73 |
| 0.85 | 36.1 | 30.4 | 11.8 | 12.9 | 9.22 |

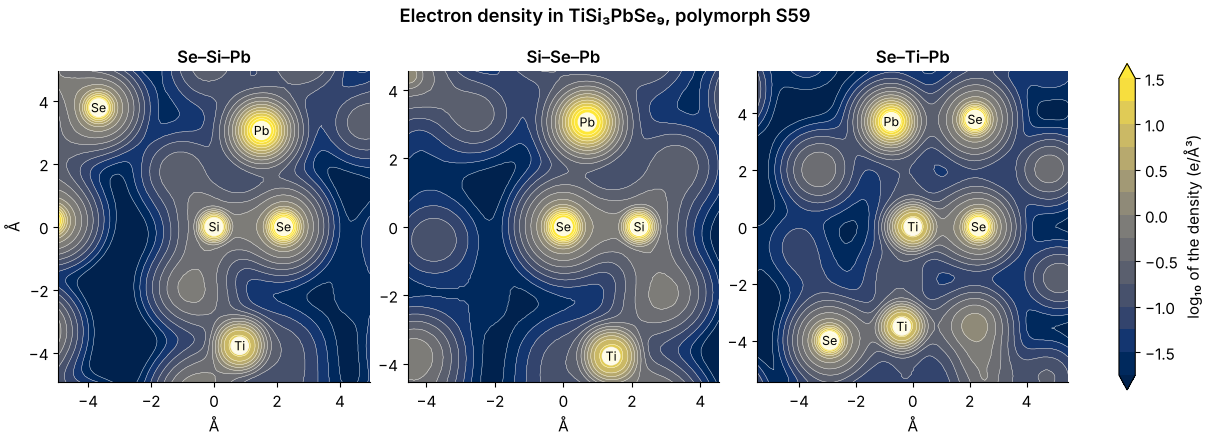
The density of all electrons in planes through Se–Si–Pb, Si–Se–Pb and Se–Ti–Pb, with contours a quarter of a decade apart. Atoms within 0.35 Å of a plane are labelled.

The electron localisation function, ELF, is near 1 where electrons pair, 0.5 in a uniform gas, and near 0 between closed shells. It was found from the smooth valence orbitals on a grid of 40×64×80 points, so it is only qualitative near a nucleus, and means nothing inside the cores. These are its values along the same lines.

| Share | Si–Se | Ti–Se | Pb–Se | Si–Pb | Ti–Pb |
| --- | --- | --- | --- | --- | --- |
| 0.25 | 0.72 | 0.77 | 0.21 | 0.49 | 0.13 |
| 0.30 | 0.83 | 0.62 | 0.35 | 0.48 | 0.05 |
| 0.35 | 0.87 | 0.42 | 0.39 | 0.39 | 0.07 |
| 0.40 | 0.88 | 0.34 | 0.30 | 0.26 | 0.12 |
| 0.45 | 0.88 | 0.44 | 0.26 | 0.14 | 0.14 |
| 0.50 | 0.86 | 0.62 | 0.37 | 0.10 | 0.14 |
| 0.55 | 0.84 | 0.76 | 0.57 | 0.13 | 0.12 |
| 0.60 | 0.82 | 0.83 | 0.73 | 0.23 | 0.14 |
| 0.65 | 0.78 | 0.84 | 0.81 | 0.35 | 0.18 |
| 0.70 | 0.72 | 0.82 | 0.83 | 0.45 | 0.31 |
| 0.75 | 0.64 | 0.77 | 0.82 | 0.38 | 0.38 |

| Pair | Mean ELF where the density is least |
| --- | --- |
| Si–Se | 0.89 |
| Ti–Se | 0.38 |
| Pb–Se | 0.23 |
| Si–Pb | 0.10 |
| Ti–Pb | 0.13 |

Only the outer shell of Si counts in this ELF, which raises it beside that element even where a bond is ionic. A high value there doesn't show covalent bonding.

Its maxima above 0.6 that lie over 0.45 Å from every nucleus mark bonding pairs, lone pairs, or the closed outer shell of an anion or a cation. One this close to a heavy atom can lie inside its core. In a void with almost no density the function is unreliable. Those over 0.5 Å beyond the nearest atom's covalent radius aren't listed. This is the highest beside each site.

| Nearest site | ELF | Fractional position | Distance (Å) | Next nearest | Its distance (Å) |
| --- | --- | --- | --- | --- | --- |
| Se10 | 0.94 | 0.125 0.328 0.688 | 0.88 | Si2 | 2.76 |
| Se6 | 0.94 | 0.750 0.125 0.688 | 0.86 | Si5 | 2.81 |
| Se15 | 0.94 | 0.200 0.594 0.638 | 0.84 | Si4 | 2.72 |
| Se5 | 0.94 | 0.000 0.875 0.475 | 0.87 | Si3 | 2.71 |
| Se1 | 0.94 | 0.600 0.812 0.625 | 0.91 | Si3 | 2.83 |
| Se14 | 0.94 | 0.725 0.359 0.488 | 0.89 | Si5 | 2.65 |
| Se4 | 0.94 | 0.150 0.109 0.838 | 0.85 | Si3 | 2.73 |
| Se13 | 0.93 | 0.575 0.578 0.838 | 0.95 | Si5 | 2.76 |
| Se8 | 0.93 | 0.375 0.781 0.325 | 0.87 | Si1 | 2.77 |
| Se2 | 0.93 | 0.900 0.016 0.350 | 0.83 | Si6 | 2.61 |
| Se17 | 0.93 | 0.925 0.375 0.350 | 0.84 | Si6 | 2.83 |
| Se9 | 0.93 | 0.400 0.109 0.362 | 0.85 | Si1 | 2.64 |
| Se12 | 0.93 | 0.150 0.406 0.900 | 0.87 | Ti1 | 3.15 |
| Se18 | 0.92 | 0.925 0.656 0.300 | 0.92 | Se5 | 2.90 |
| Se3 | 0.92 | 0.000 0.000 0.975 | 0.89 | Si6 | 2.88 |
| Se11 | 0.92 | 0.400 0.422 0.300 | 0.81 | Ti1 | 3.01 |
| Se16 | 0.92 | 0.625 0.281 0.900 | 0.87 | Se4 | 3.12 |
| Se7 | 0.91 | 0.575 0.781 0.988 | 0.85 | Si1 | 2.63 |
| Si2 | 0.90 | 0.225 0.000 0.588 | 0.93 | Se5 | 1.37 |
| Si5 | 0.90 | 0.575 0.359 0.588 | 0.97 | Se14 | 1.32 |
| Si4 | 0.90 | 0.725 0.531 0.612 | 0.91 | Se14 | 1.38 |
| Si3 | 0.90 | 0.125 0.922 0.738 | 0.93 | Se4 | 1.39 |
| Si6 | 0.90 | 0.000 0.203 0.250 | 0.94 | Se17 | 1.31 |
| Si1 | 0.90 | 0.500 0.844 0.225 | 0.91 | Se8 | 1.35 |
| Ti2 | 0.86 | 0.025 0.328 0.088 | 0.53 | Se3 | 2.40 |
| Ti1 | 0.86 | 0.525 0.547 0.100 | 0.53 | Se12 | 2.46 |

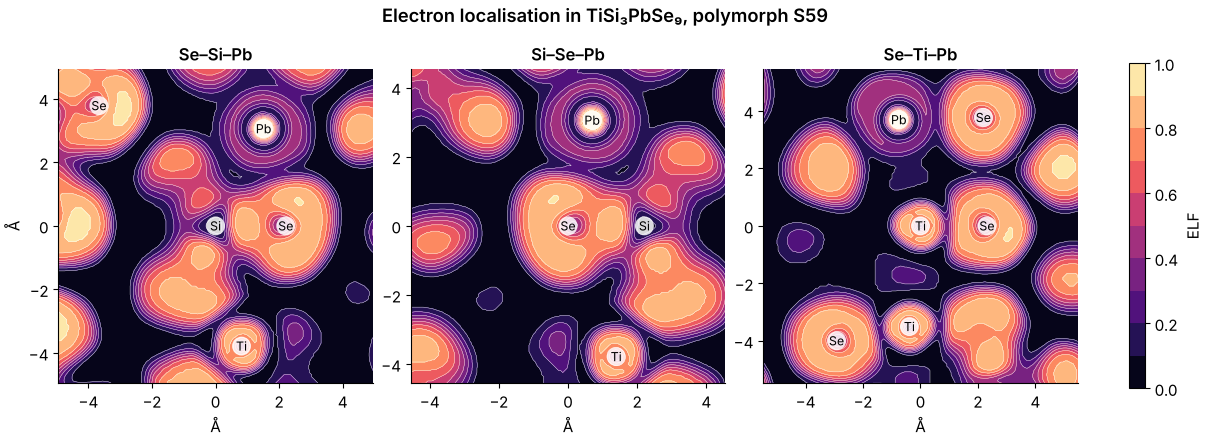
The electron localisation function of the valence electrons in planes through Se–Si–Pb, Si–Se–Pb and Se–Ti–Pb. Atoms within 0.35 Å of a plane are labelled, and values inside their cores mean nothing. Any specks or ragged edges where the density is low are numerical noise.

VASP averages an electron's electrostatic energy in the smooth density over a small sphere round each nucleus. Between atoms of one element, a lower energy tends to bind the core electrons more tightly. It isn't a core level, which also feels exchange and correlation, and the true shape of the atom's own shells inside its sphere. So calculated core levels can split by more or less. These are VASP's values in eV, with the atoms in order of atomic number.

```
 average (electrostatic) potential at core
       1 -90.9135       2 -91.2755       3 -91.2703       4 -91.2368       5 -91.2914
       6 -90.9644       7-107.5848       8-107.8893       9 -60.2808      10 -60.2720
      11 -59.8555      12 -60.3132      13 -60.2325      14 -60.2959      15 -59.5232
      16 -60.0137      17 -60.2315      18 -60.2768      19 -59.8001      20 -59.7234
      21 -60.3134      22 -60.2099      23 -60.2865      24 -59.6649      25 -59.8125
      26 -59.6874      27 -59.1924      28 -59.1230
```

| Site | Energy at the core (eV) | Below the element's mean (eV) | Madelung potential of the Bader charges (V) | Of the nominal charges (V) |
| --- | --- | --- | --- | --- |
| Ti1 | -107.585 | -0.15 | -12.20 | -29.16 |
| Ti2 | -107.889 | +0.15 | -12.23 | -28.63 |
| Si1 | -90.913 | -0.25 | -15.29 | -29.30 |
| Si2 | -91.275 | +0.12 | -16.46 | -32.28 |
| Si3 | -91.270 | +0.11 | -16.34 | -31.69 |
| Si4 | -91.237 | +0.08 | -16.15 | -31.37 |
| Si5 | -91.291 | +0.13 | -16.43 | -32.21 |
| Si6 | -90.964 | -0.19 | -15.03 | -29.40 |
| Pb1 | -59.192 | +0.03 | -5.46 | -10.83 |
| Pb2 | -59.123 | -0.03 | -5.26 | -10.29 |
| Se1 | -60.281 | +0.24 | +11.04 | +20.79 |
| Se2 | -60.272 | +0.23 | +11.54 | +22.22 |
| Se3 | -59.855 | -0.19 | +11.58 | +23.64 |
| Se4 | -60.313 | +0.27 | +10.99 | +21.04 |
| Se5 | -60.233 | +0.19 | +9.44 | +17.76 |
| Se6 | -60.296 | +0.25 | +10.58 | +19.80 |
| Se7 | -59.523 | -0.52 | +11.08 | +22.27 |
| Se8 | -60.014 | -0.03 | +9.43 | +19.70 |
| Se9 | -60.231 | +0.19 | +11.24 | +21.70 |
| Se10 | -60.277 | +0.23 | +10.61 | +19.78 |
| Se11 | -59.800 | -0.24 | +7.45 | +19.01 |
| Se12 | -59.723 | -0.32 | +8.40 | +20.43 |
| Se13 | -60.313 | +0.27 | +11.24 | +21.55 |
| Se14 | -60.210 | +0.17 | +9.68 | +17.87 |
| Se15 | -60.286 | +0.24 | +11.01 | +20.80 |
| Se16 | -59.665 | -0.38 | +8.48 | +20.58 |
| Se17 | -59.812 | -0.23 | +9.03 | +18.74 |
| Se18 | -59.687 | -0.36 | +7.43 | +18.36 |

The Madelung potentials are Ewald sums over point charges at the other nuclei. A higher one binds electrons more tightly, but it leaves out the atom's own charge and the shapes of its neighbours, so it need not follow small shifts. Their energy, E = ½ Σ qV, is -7.64 eV per atom with the Bader charges and -31.26 with the nominal ones.

## Thermal expansion and heat capacity of polymorph S59

The phonons here are calculated in the learned interatomic potential that was used for the structure search.

A harmonic crystal doesn't expand. A real one does because its frequencies change with strain, so that straining it can lower the phonons' free energy at the cost of some elastic energy. Two routes are taken. The first expands to first order about the static structure, which gives every direction. The second finds the least of the free energy over several volumes, which also gives the bulk modulus against temperature, but it keeps the static shape of the cell at each volume. Neither includes the change of frequency that the phonons' own amplitudes bring.

### Polymorph S59

The structure (P1, 28 atoms) was taken from DFT and relaxed again in the learned potential, since phonons need a structure at rest in the forces that are used. Its volume went from 28.287 to 27.564 Å³ per atom, a change of −2.6%, and the furthest that an atom moved within the cell was 0.087 Å. The conventional cell is then a = 6.298, b = 10.407 and c = 12.981 Å, with α = 112.6°, β = 98.8° and γ = 92.2°.

The force constants come from moving each of the 28 atoms of the primitive cell by ±0.02 Å along three axes, in a supercell of 1456 atoms whose shortest repeat is 36.2 Å. On a mesh of 12×8×6 wave vectors, which avoids Γ, the frequencies reach 15.77 THz and average 5.75 THz. The lowest is 0.10 THz, so none is imaginary.

The mesh's modes are spread as follows, per atom of the crystal. Each mode is divided among the elements by their shares of its kinetic energy.

| Frequency (THz) | All | Si | Ti | Se | Pb |
| --- | --- | --- | --- | --- | --- |
| 0.00 to 0.53 | 0.0215 | 0.0013 | 0.0009 | 0.0136 | 0.0056 |
| 0.53 to 1.05 | 0.1907 | 0.0106 | 0.0028 | 0.1292 | 0.0481 |
| 1.05 to 1.58 | 0.2371 | 0.0110 | 0.0045 | 0.1507 | 0.0709 |
| 1.58 to 2.10 | 0.2168 | 0.0072 | 0.0081 | 0.1615 | 0.0399 |
| 2.10 to 2.63 | 0.2138 | 0.0157 | 0.0096 | 0.1678 | 0.0206 |
| 2.63 to 3.15 | 0.2318 | 0.0170 | 0.0122 | 0.1945 | 0.0081 |
| 3.15 to 3.68 | 0.2037 | 0.0122 | 0.0074 | 0.1761 | 0.0080 |
| 3.68 to 4.21 | 0.2579 | 0.0204 | 0.0063 | 0.2258 | 0.0054 |
| 4.21 to 4.73 | 0.1472 | 0.0062 | 0.0075 | 0.1294 | 0.0041 |
| 4.73 to 5.26 | 0.0935 | 0.0063 | 0.0013 | 0.0840 | 0.0019 |
| 5.26 to 5.78 | 0.0893 | 0.0016 | 0.0046 | 0.0827 | 0.0004 |
| 5.78 to 6.31 | 0.0242 | 0.0010 | 0.0000 | 0.0231 | 0.0000 |
| 6.31 to 6.83 | 0.0676 | 0.0020 | 0.0004 | 0.0652 | 0.0000 |
| 6.83 to 7.36 | 0.1736 | 0.0020 | 0.0473 | 0.1241 | 0.0003 |
| 7.36 to 7.88 | 0.0551 | 0.0003 | 0.0062 | 0.0485 | 0.0000 |
| 7.88 to 8.41 | 0.0263 | 0.0002 | 0.0174 | 0.0085 | 0.0002 |
| 8.41 to 8.94 | 0.0315 | 0.0001 | 0.0229 | 0.0083 | 0.0002 |
| 8.94 to 9.46 | 0.0042 | 0.0000 | 0.0030 | 0.0011 | 0.0000 |
| 9.46 to 9.99 | 0.0357 | 0.0002 | 0.0265 | 0.0088 | 0.0002 |
| 9.99 to 10.51 | 0.0060 | 0.0045 | 0.0000 | 0.0014 | 0.0000 |
| 10.51 to 11.04 | 0.1957 | 0.1298 | 0.0234 | 0.0424 | 0.0001 |
| 11.04 to 11.56 | 0.0126 | 0.0092 | 0.0006 | 0.0028 | 0.0000 |
| 11.56 to 12.09 | 0.0393 | 0.0323 | 0.0003 | 0.0066 | 0.0001 |
| 12.09 to 12.62 | 0.0164 | 0.0138 | 0.0000 | 0.0025 | 0.0000 |
| 12.62 to 13.14 | 0.0310 | 0.0256 | 0.0001 | 0.0053 | 0.0000 |
| 13.14 to 13.67 | 0.0692 | 0.0564 | 0.0005 | 0.0123 | 0.0001 |
| 13.67 to 14.19 | 0.1787 | 0.1433 | 0.0002 | 0.0351 | 0.0000 |
| 14.19 to 14.72 | 0.0564 | 0.0471 | 0.0001 | 0.0092 | 0.0000 |
| 14.72 to 15.24 | 0.0294 | 0.0258 | 0.0000 | 0.0036 | 0.0000 |
| 15.24 to 15.77 | 0.0439 | 0.0398 | 0.0000 | 0.0041 | 0.0000 |

#### Heat capacity and entropy

With x = hν/kT, a mode adds k·x²eˣ/(eˣ − 1)² to the heat capacity, k[x/(eˣ − 1) − ln(1 − e⁻ˣ)] to the entropy, and hν/2 + kT ln(1 − e⁻ˣ) to the free energy. These are averaged over the mesh, and given per atom. The mean square frequency is 52.28 THz², which corresponds to a Debye temperature of (h/k)·√(5⟨ν²⟩/3) = 448 K.

| T (K) | Free energy (meV) | Energy (meV) | Entropy (k) | Cv (k) | Cv (J/(g K)) |
| --- | --- | --- | --- | --- | --- |
| 0 | 35.66 | 35.66 | 0.0000 | 0.0000 | 0.0000 |
| 30 | 35.33 | 36.31 | 0.3814 | 0.6371 | 0.0706 |
| 40 | 34.90 | 36.97 | 0.6003 | 0.8915 | 0.0988 |
| 50 | 34.29 | 37.84 | 0.8235 | 1.1115 | 0.1232 |
| 75 | 31.93 | 40.71 | 1.3584 | 1.5281 | 0.1694 |
| 100 | 28.48 | 44.34 | 1.8404 | 1.8222 | 0.2020 |
| 125 | 24.04 | 48.51 | 2.2721 | 2.0456 | 0.2268 |
| 150 | 18.72 | 53.12 | 2.6611 | 2.2200 | 0.2461 |
| 200 | 5.75 | 63.25 | 3.3361 | 2.4646 | 0.2732 |
| 250 | −9.88 | 74.22 | 3.9038 | 2.6178 | 0.2902 |
| 300 | −27.77 | 85.73 | 4.3904 | 2.7168 | 0.3012 |
| 350 | −47.62 | 97.59 | 4.8145 | 2.7831 | 0.3085 |
| 400 | −69.19 | 109.69 | 5.1894 | 2.8292 | 0.3136 |
| 450 | −92.28 | 121.95 | 5.5246 | 2.8624 | 0.3173 |
| 500 | −116.75 | 134.34 | 5.8275 | 2.8870 | 0.3200 |
| 600 | −169.31 | 159.37 | 6.3571 | 2.9200 | 0.3237 |
| 700 | −226.09 | 184.63 | 6.8088 | 2.9405 | 0.3260 |
| 800 | −286.50 | 210.03 | 7.2024 | 2.9541 | 0.3275 |
| 900 | −350.09 | 235.53 | 7.5510 | 2.9636 | 0.3285 |
| 1000 | −416.53 | 261.10 | 7.8636 | 2.9704 | 0.3293 |

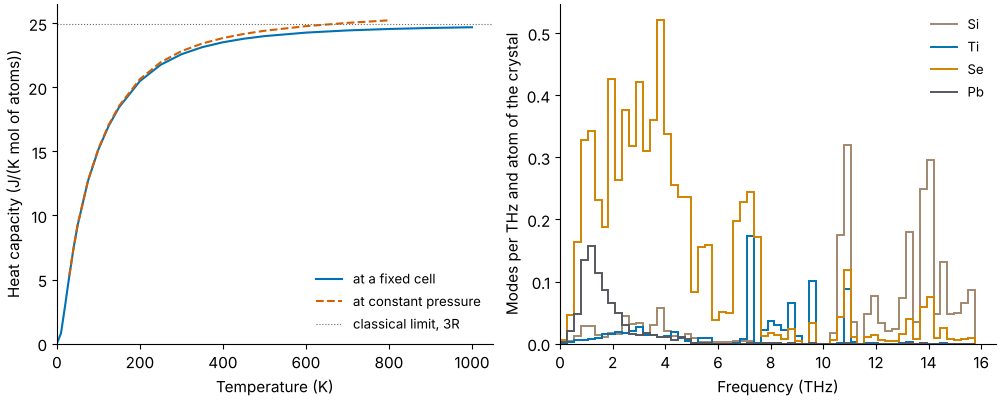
The lattice's heat capacity in S59 (left), and the density of the phonons from which it comes, divided among the elements by their shares of each mode's kinetic energy (right). The curve at constant pressure ends before the strain from warming passes 1.7% in the mean or 3% in one direction.

#### Stiffness

The cell was strained by ±0.6% in each of the six Voigt directions, with shears as engineering strains, and its atoms were relaxed each time. x, y and z are the Cartesian axes in which the conventional cell's unit vectors are a = (1.000, 0.004, −0.001), b = (−0.043, 0.999, 0.004), c = (−0.151, −0.395, 0.906). Stresses are in GPa, and positive in tension.

| Strain | xx | yy | zz | yz | xz | xy | Energy (meV/atom) | Largest shift (Å) |
| --- | --- | --- | --- | --- | --- | --- | --- | --- |
| +xx | 0.287 | 0.075 | 0.035 | 0.000 | 0.006 | 0.034 | 0.149 | 0.038 |
| −xx | −0.301 | −0.078 | −0.035 | 0.000 | −0.005 | −0.032 | 0.154 | 0.039 |
| +yy | 0.076 | 0.269 | 0.031 | 0.000 | 0.017 | 0.100 | 0.139 | 0.063 |
| −yy | −0.076 | −0.256 | −0.035 | 0.001 | −0.017 | −0.096 | 0.133 | 0.066 |
| +zz | 0.033 | 0.031 | 0.113 | 0.001 | 0.001 | 0.003 | 0.059 | 0.016 |
| −zz | −0.037 | −0.034 | −0.124 | −0.001 | −0.001 | −0.004 | 0.063 | 0.016 |
| +yz | −0.001 | −0.001 | 0.000 | 0.038 | 0.012 | 0.004 | 0.022 | 0.014 |
| −yz | 0.000 | 0.000 | −0.002 | −0.039 | −0.013 | −0.004 | 0.023 | 0.014 |
| +xz | 0.007 | 0.017 | 0.000 | 0.013 | 0.024 | −0.001 | 0.015 | 0.013 |
| −xz | −0.006 | −0.018 | −0.002 | −0.013 | −0.023 | 0.001 | 0.014 | 0.013 |
| +xy | 0.032 | 0.098 | 0.004 | 0.004 | −0.001 | 0.145 | 0.075 | 0.015 |
| −xy | −0.034 | −0.097 | −0.004 | −0.004 | 0.001 | −0.143 | 0.074 | 0.016 |

Each column of the stiffness is the difference between two such stresses over 0.012. So C₁₁ = (0.287 − (−0.301))/0.012 = 48.9 GPa. Making the matrix symmetric and giving it the relaxed structure's symmetry changes no entry by more than 0.1 GPa.

| C (GPa) | xx | yy | zz | yz | xz | xy |
| --- | --- | --- | --- | --- | --- | --- |
| xx | 48.9 | 12.7 | 5.8 | 0.0 | 1.0 | 5.5 |
| yy | 12.7 | 43.8 | 5.4 | −0.1 | 2.9 | 16.3 |
| zz | 5.8 | 5.4 | 19.7 | 0.2 | 0.2 | 0.6 |
| yz | 0.0 | −0.1 | 0.2 | 6.4 | 2.1 | 0.7 |
| xz | 1.0 | 2.9 | 0.2 | 2.1 | 3.9 | −0.2 |
| xy | 5.5 | 16.3 | 0.6 | 0.7 | −0.2 | 24.1 |

Its least eigenvalue is 2.3 GPa, so it resists every strain. Its inverse is the compliance S, and one over the sum of S's upper left nine entries is the static bulk modulus under even pressure, 12.9 GPa.

#### Grüneisen parameters

The force constants were calculated again in each of the twelve strained cells. A mode with eigenvector e and angular frequency ω then has γᵢ = −⟨e|∂D/∂εᵢ|e⟩/(2ω²) = −∂ln ω/∂εᵢ, where D is the dynamical matrix, and its volume parameter is the mean of γ along x, y and z. The optical modes at Γ are these. Modes within 0.005 THz share their mean. No separate long-range electric term is added to the phonons, so the splitting of longitudinal from transverse optical modes is missing at Γ and rough near it.

| Mode | THz | Mostly | γ xx | γ yy | γ zz | γ volume |
| --- | --- | --- | --- | --- | --- | --- |
| 4 | 0.50 | Se 74% | −0.46 | 0.85 | 5.62 | 2.01 |
| 5 | 0.70 | Se 66% | 4.06 | 5.44 | 3.73 | 4.41 |
| 6 | 0.81 | Se 94% | 5.39 | 6.18 | 2.87 | 4.82 |
| 7 | 0.87 | Pb 58% | 3.13 | 2.30 | 1.57 | 2.33 |
| 8 | 1.06 | Pb 60% | 5.74 | 2.06 | 0.77 | 2.85 |
| 9 | 1.10 | Se 63% | 2.88 | 1.87 | 3.97 | 2.91 |
| 10 | 1.14 | Se 67% | 1.33 | 1.13 | 3.51 | 1.99 |
| 11 | 1.18 | Se 80% | 3.31 | 0.42 | 1.36 | 1.70 |
| 12 | 1.27 | Se 58% | 2.28 | 1.13 | 1.72 | 1.71 |
| 13 | 1.45 | Se 57% | 1.79 | 0.82 | 2.09 | 1.57 |
| 14 | 1.55 | Se 98% | 0.58 | 2.62 | 1.59 | 1.60 |
| 15 | 1.73 | Se 50% | 1.36 | 1.32 | 0.53 | 1.07 |
| 16 | 1.82 | Se 92% | 1.59 | 1.71 | 0.28 | 1.19 |
| 17 | 1.89 | Se 64% | 2.09 | 0.91 | 0.71 | 1.24 |
| 18 | 1.98 | Se 83% | 1.33 | 1.55 | 0.90 | 1.26 |
| 19 | 2.07 | Se 77% | 0.56 | 1.55 | 0.59 | 0.90 |
| 20 | 2.15 | Se 62% | 0.20 | 0.34 | 0.48 | 0.34 |
| 21 | 2.26 | Se 82% | 0.56 | −1.55 | 0.57 | −0.14 |
| 22 | 2.30 | Se 82% | 1.04 | −0.24 | 0.62 | 0.47 |
| 23 | 2.37 | Se 71% | 1.01 | 0.82 | 0.34 | 0.72 |
| 24 | 2.43 | Se 80% | 0.76 | 1.35 | 0.18 | 0.76 |
| 25 | 2.56 | Se 86% | 1.18 | 0.16 | 1.13 | 0.82 |
| 26 | 2.58 | Se 90% | 1.39 | 0.30 | 0.00 | 0.56 |
| 27 | 2.92 | Se 75% | −0.57 | −1.59 | −0.18 | −0.78 |
| 28 | 2.98 | Se 85% | 0.76 | −0.02 | 0.45 | 0.40 |
| 29 | 3.03 | Se 88% | 0.15 | 0.16 | 0.45 | 0.25 |
| 30 | 3.16 | Se 91% | 0.58 | 0.82 | 0.55 | 0.65 |
| 31 | 3.22 | Se 92% | 0.70 | 0.93 | 0.22 | 0.62 |
| 32 | 3.28 | Se 86% | 0.70 | 0.87 | 0.10 | 0.56 |
| 33 | 3.37 | Se 87% | −0.22 | −1.26 | 0.04 | −0.48 |
| 34 | 3.42 | Se 82% | 0.48 | 0.36 | 0.00 | 0.28 |
| 35 | 3.52 | Se 83% | −0.10 | 0.10 | 0.06 | 0.02 |
| 36 | 3.59 | Se 87% | 0.25 | 1.05 | 0.10 | 0.47 |
| 37 | 3.67 | Se 82% | −0.05 | 0.01 | −0.08 | −0.04 |
| 38 | 3.71 | Se 88% | 0.11 | 0.55 | 0.16 | 0.28 |
| 39 | 3.82 | Se 91% | 0.16 | 0.41 | 0.29 | 0.29 |
| 40 | 3.91 | Se 89% | 0.20 | 0.18 | −0.10 | 0.09 |
| 41 | 3.94 | Se 88% | 0.40 | 0.60 | 0.17 | 0.39 |
| 42 | 4.04 | Se 88% | 0.39 | 0.56 | 0.35 | 0.44 |
| 43 | 4.08 | Se 89% | 0.71 | 0.27 | 0.21 | 0.40 |
| 44 | 4.15 | Se 89% | −0.12 | 0.21 | 0.03 | 0.04 |
| 45 | 4.18 | Se 88% | 0.12 | 0.23 | 0.33 | 0.23 |
| 46 | 4.34 | Se 90% | 0.42 | 0.47 | 0.11 | 0.33 |
| 47 | 4.42 | Se 84% | 0.45 | 0.80 | 0.22 | 0.49 |
| 48 | 4.62 | Se 87% | 0.36 | 0.06 | 0.13 | 0.18 |
| 49 | 4.76 | Se 94% | 0.75 | 0.19 | 0.05 | 0.33 |
| 50 | 4.83 | Se 83% | 0.12 | 0.27 | 0.19 | 0.19 |
| 51 | 5.17 | Se 87% | 0.63 | −0.04 | 0.13 | 0.24 |
| 52 | 5.31 | Se 90% | 0.80 | 0.16 | 0.18 | 0.38 |
| 53 | 5.75 | Se 93% | 1.17 | 0.11 | 0.21 | 0.50 |
| 54 | 6.29 | Se 100% | 0.06 | 0.31 | 0.03 | 0.14 |
| 55 | 6.38 | Se 91% | −0.09 | −0.24 | 0.01 | −0.11 |
| 56 | 6.63 | Se 98% | 0.49 | 0.32 | 0.30 | 0.37 |
| 57 | 7.00 | Se 91% | 0.50 | 0.21 | 0.26 | 0.33 |
| 58 | 7.09 | Ti 58% | 0.24 | −0.26 | 0.02 | 0.00 |
| 59 | 7.19 | Se 98% | 0.09 | 0.14 | 0.01 | 0.08 |
| 60 | 7.21 | Se 98% | 0.06 | 0.14 | 0.03 | 0.08 |
| 61 | 7.32 | Ti 69% | 0.44 | 0.68 | 0.06 | 0.39 |
| 62 | 7.51 | Se 100% | 0.08 | 0.19 | 0.07 | 0.11 |
| 63 | 7.61 | Ti 61% | 0.33 | 0.07 | −0.01 | 0.13 |
| 64 | 8.62 | Ti 73% | 1.33 | 0.05 | 0.24 | 0.54 |
| 65 | 9.62 | Ti 73% | 1.21 | 0.25 | 0.13 | 0.53 |
| 66 | 10.45 | Si 75% | 1.22 | 0.47 | 0.20 | 0.63 |
| 67 | 10.60 | Si 80% | 0.01 | 0.30 | −0.10 | 0.07 |
| 68 | 10.79 | Si 80% | 0.18 | 0.56 | 0.14 | 0.29 |
| 69 | 10.83 | Si 82% | 0.04 | 0.32 | −0.13 | 0.08 |
| 70 | 10.99 | Ti 66% | 0.34 | −0.60 | 0.09 | −0.06 |
| 71 | 11.02 | Si 81% | 0.24 | 0.62 | 0.13 | 0.33 |
| 72 | 12.03 | Si 85% | 0.83 | 0.24 | 0.15 | 0.41 |
| 73 | 12.06 | Si 85% | 0.06 | 0.14 | 0.13 | 0.11 |
| 74 | 12.94 | Si 81% | 0.72 | 0.89 | 0.19 | 0.60 |
| 75 | 13.26 | Si 80% | 0.25 | 0.28 | 0.10 | 0.21 |
| 76 | 13.65 | Si 78% | −0.05 | 0.32 | −0.12 | 0.05 |
| 77 | 13.75 | Si 82% | 0.25 | 0.19 | 0.17 | 0.20 |
| 78 | 13.86 | Si 79% | 0.10 | 0.39 | −0.03 | 0.15 |
| 79 | 13.96 | Si 80% | −0.02 | 0.31 | −0.11 | 0.06 |
| 80 | 14.07 | Si 80% | 0.11 | 0.47 | −0.04 | 0.18 |
| 81 | 14.58 | Si 86% | 0.07 | 0.16 | −0.04 | 0.06 |
| 82 | 14.61 | Si 85% | 0.02 | 0.04 | 0.01 | 0.02 |
| 83 | 14.74 | Si 85% | 0.02 | −0.12 | 0.11 | 0.01 |
| 84 | 15.55 | Si 91% | 0.06 | 0.30 | 0.00 | 0.12 |

Over the whole mesh, with the branches numbered by frequency at each wave vector:

| Branch | Range (THz) | Mean γ | Its standard deviation | Heat capacity at 300 K (k) | Mostly |
| --- | --- | --- | --- | --- | --- |
| 1 | 0.10 to 0.84 | 1.76 | 1.76 | 0.999 | Se 69% |
| 2 | 0.16 to 0.88 | 2.37 | 0.79 | 0.999 | Se 69% |
| 3 | 0.25 to 0.97 | 2.13 | 0.63 | 0.999 | Se 70% |
| 4 | 0.51 to 1.02 | 2.09 | 0.69 | 0.998 | Se 64% |
| 5 | 0.66 to 1.09 | 2.11 | 0.77 | 0.998 | Se 61% |
| 6 | 0.81 to 1.18 | 2.10 | 0.91 | 0.998 | Se 69% |
| 7 | 0.88 to 1.25 | 2.02 | 0.56 | 0.998 | Se 65% |
| 8 | 0.99 to 1.29 | 2.02 | 0.58 | 0.997 | Se 63% |
| 9 | 1.06 to 1.38 | 1.89 | 0.42 | 0.997 | Se 66% |
| 10 | 1.11 to 1.44 | 2.01 | 0.37 | 0.996 | Se 70% |
| 11 | 1.19 to 1.53 | 1.55 | 0.42 | 0.996 | Se 58% |
| 12 | 1.25 to 1.64 | 1.58 | 0.28 | 0.995 | Se 56% |
| 13 | 1.43 to 1.71 | 1.48 | 0.38 | 0.995 | Se 61% |
| 14 | 1.51 to 1.89 | 1.29 | 0.38 | 0.994 | Se 67% |
| 15 | 1.64 to 1.96 | 1.05 | 0.25 | 0.993 | Se 67% |
| 16 | 1.80 to 2.01 | 1.20 | 0.23 | 0.992 | Se 86% |
| 17 | 1.90 to 2.04 | 1.15 | 0.22 | 0.992 | Se 79% |
| 18 | 1.97 to 2.12 | 0.97 | 0.24 | 0.991 | Se 83% |
| 19 | 2.04 to 2.18 | 1.02 | 0.20 | 0.991 | Se 78% |
| 20 | 2.11 to 2.27 | 0.62 | 0.29 | 0.990 | Se 74% |
| 21 | 2.23 to 2.40 | 0.41 | 0.29 | 0.989 | Se 78% |
| 22 | 2.29 to 2.45 | 0.53 | 0.17 | 0.988 | Se 81% |
| 23 | 2.37 to 2.58 | 0.61 | 0.24 | 0.987 | Se 79% |
| 24 | 2.43 to 2.65 | 0.67 | 0.27 | 0.986 | Se 80% |
| 25 | 2.49 to 2.70 | 0.53 | 0.17 | 0.986 | Se 81% |
| 26 | 2.59 to 2.78 | 0.53 | 0.23 | 0.985 | Se 83% |
| 27 | 2.72 to 2.93 | 0.31 | 0.34 | 0.983 | Se 82% |
| 28 | 2.76 to 3.01 | 0.33 | 0.26 | 0.982 | Se 83% |
| 29 | 2.83 to 3.08 | 0.40 | 0.26 | 0.981 | Se 86% |
| 30 | 2.90 to 3.16 | 0.41 | 0.23 | 0.981 | Se 86% |
| 31 | 2.97 to 3.22 | 0.49 | 0.19 | 0.980 | Se 86% |
| 32 | 3.04 to 3.35 | 0.30 | 0.25 | 0.979 | Se 86% |
| 33 | 3.12 to 3.43 | 0.30 | 0.25 | 0.977 | Se 86% |
| 34 | 3.29 to 3.49 | 0.25 | 0.21 | 0.976 | Se 86% |
| 35 | 3.38 to 3.56 | 0.08 | 0.29 | 0.975 | Se 86% |
| 36 | 3.53 to 3.65 | 0.22 | 0.21 | 0.973 | Se 88% |
| 37 | 3.55 to 3.71 | 0.16 | 0.21 | 0.972 | Se 86% |
| 38 | 3.64 to 3.81 | 0.16 | 0.15 | 0.971 | Se 86% |
| 39 | 3.71 to 3.91 | 0.15 | 0.13 | 0.970 | Se 86% |
| 40 | 3.78 to 3.93 | 0.11 | 0.13 | 0.969 | Se 88% |
| 41 | 3.82 to 3.99 | 0.20 | 0.14 | 0.968 | Se 88% |
| 42 | 3.88 to 4.04 | 0.36 | 0.11 | 0.967 | Se 87% |
| 43 | 3.96 to 4.10 | 0.43 | 0.15 | 0.966 | Se 89% |
| 44 | 4.06 to 4.19 | 0.42 | 0.15 | 0.964 | Se 89% |
| 45 | 4.17 to 4.36 | 0.35 | 0.10 | 0.962 | Se 88% |
| 46 | 4.24 to 4.47 | 0.33 | 0.15 | 0.960 | Se 87% |
| 47 | 4.42 to 4.63 | 0.14 | 0.18 | 0.957 | Se 88% |
| 48 | 4.55 to 4.75 | 0.20 | 0.16 | 0.955 | Se 89% |
| 49 | 4.59 to 4.84 | 0.23 | 0.09 | 0.953 | Se 90% |
| 50 | 4.75 to 5.17 | 0.21 | 0.09 | 0.951 | Se 90% |
| 51 | 4.78 to 5.35 | 0.23 | 0.09 | 0.946 | Se 90% |
| 52 | 5.29 to 5.49 | 0.30 | 0.10 | 0.941 | Se 92% |
| 53 | 5.47 to 5.76 | 0.36 | 0.18 | 0.933 | Se 93% |
| 54 | 5.71 to 6.33 | 0.15 | 0.17 | 0.927 | Se 95% |
| 55 | 6.38 to 6.77 | 0.15 | 0.17 | 0.912 | Se 96% |
| 56 | 6.63 to 6.87 | 0.26 | 0.15 | 0.908 | Se 97% |
| 57 | 6.86 to 7.01 | 0.28 | 0.09 | 0.904 | Se 95% |
| 58 | 6.90 to 7.19 | 0.11 | 0.08 | 0.900 | Se 85% |
| 59 | 7.11 to 7.21 | 0.07 | 0.05 | 0.897 | Se 50% |
| 60 | 7.21 to 7.31 | 0.08 | 0.16 | 0.895 | Se 56% |
| 61 | 7.23 to 7.41 | 0.08 | 0.09 | 0.893 | Se 75% |
| 62 | 7.41 to 7.54 | 0.13 | 0.01 | 0.889 | Se 99% |
| 63 | 7.65 to 8.21 | 0.21 | 0.05 | 0.874 | Ti 65% |
| 64 | 8.62 to 8.95 | 0.59 | 0.04 | 0.850 | Ti 73% |
| 65 | 9.55 to 9.68 | 0.58 | 0.04 | 0.824 | Ti 74% |
| 66 | 10.46 to 10.72 | 0.22 | 0.25 | 0.791 | Si 79% |
| 67 | 10.60 to 10.80 | 0.20 | 0.16 | 0.787 | Si 79% |
| 68 | 10.72 to 10.85 | 0.13 | 0.12 | 0.784 | Si 67% |
| 69 | 10.82 to 10.91 | 0.17 | 0.16 | 0.782 | Si 61% |
| 70 | 10.91 to 11.02 | 0.22 | 0.16 | 0.779 | Si 59% |
| 71 | 10.97 to 11.22 | 0.30 | 0.21 | 0.776 | Si 57% |
| 72 | 11.63 to 12.03 | 0.41 | 0.01 | 0.747 | Si 82% |
| 73 | 12.06 to 13.09 | 0.12 | 0.11 | 0.723 | Si 84% |
| 74 | 12.95 to 13.31 | 0.42 | 0.13 | 0.701 | Si 82% |
| 75 | 13.23 to 13.51 | 0.31 | 0.10 | 0.694 | Si 81% |
| 76 | 13.32 to 13.80 | 0.12 | 0.08 | 0.682 | Si 82% |
| 77 | 13.71 to 13.94 | 0.13 | 0.06 | 0.676 | Si 81% |
| 78 | 13.77 to 13.97 | 0.09 | 0.03 | 0.673 | Si 80% |
| 79 | 13.92 to 14.05 | 0.10 | 0.03 | 0.669 | Si 79% |
| 80 | 14.05 to 14.12 | 0.23 | 0.02 | 0.666 | Si 80% |
| 81 | 14.13 to 14.61 | 0.16 | 0.09 | 0.658 | Si 83% |
| 82 | 14.49 to 14.75 | −0.12 | 0.05 | 0.647 | Si 83% |
| 83 | 14.70 to 15.44 | 0.11 | 0.02 | 0.630 | Si 88% |
| 84 | 15.29 to 15.77 | 0.13 | 0.01 | 0.611 | Si 91% |

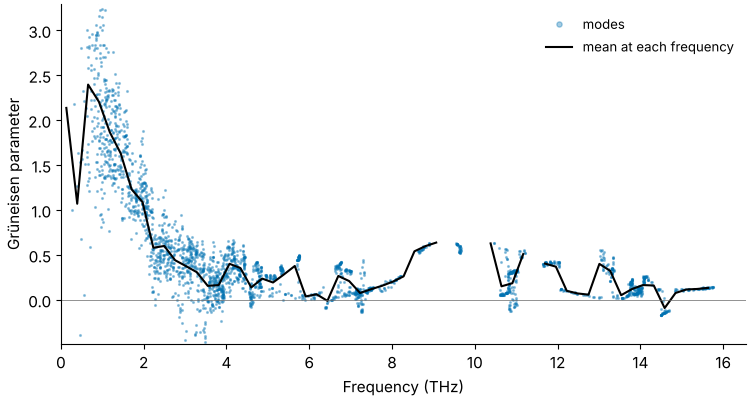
The volume Grüneisen parameters of 2,500 modes of S59 picked at random from the mesh, of which 19 lie outside the plot. A positive one softens as the crystal swells. Modes with a negative one hold 6.6% of the heat capacity at 300 K.

#### Expansion to first order

Warming at a fixed cell builds up a thermal pressure, positive in compression, whose slope with temperature is Σ c·γᵢ/V over the modes, where c is a mode's heat capacity. Letting the cell yield turns that into α = S·Σ c·γ/V. At 300 K, Cv = 2.7168 k per atom and V = 27.564 Å³ per atom, so Cv/V = 1.3608 MPa/K.

| Direction | γ, weighted by heat capacity | Thermal pressure's slope (MPa/K) | α (10⁻⁶/K) |
| --- | --- | --- | --- |
| xx | 0.827 | 1.125 | 18.05 |
| yy | 0.560 | 0.762 | 16.23 |
| zz | 0.487 | 0.662 | 24.44 |
| yz | −0.017 | −0.023 | 7.14 |
| xz | −0.017 | −0.023 | −28.91 |
| xy | 0.040 | 0.055 | −13.83 |

The first three add up to a volume coefficient of 58.7×10⁻⁶/K, and the shears are engineering strains. The tensor's principal values are 5.4, 15.0, 38.4×10⁻⁶/K. Zero-point motion alone swells the static cell by 0.33% in volume. The heat capacity at constant pressure adds T·V·α·C·α, which is 0.0291 k per atom at 300 K.

| T (K) | γ = αBV/Cv | α along a (10⁻⁶/K) | along b | along c | α volume | Volume over the static one (%) | Cp (J/(K mol of atoms)) |
| --- | --- | --- | --- | --- | --- | --- | --- |
| 30 | 1.391 | 8.60 | 10.05 | 14.76 | 34.37 | 0.384 | 5.305 |
| 40 | 1.165 | 10.51 | 11.76 | 17.33 | 40.31 | 0.422 | 7.427 |
| 50 | 1.025 | 11.84 | 12.86 | 19.00 | 44.21 | 0.464 | 9.264 |
| 75 | 0.839 | 13.92 | 14.37 | 21.19 | 49.78 | 0.583 | 12.748 |
| 100 | 0.746 | 15.16 | 15.14 | 22.17 | 52.72 | 0.711 | 15.215 |
| 125 | 0.687 | 16.00 | 15.63 | 22.69 | 54.55 | 0.845 | 17.094 |
| 150 | 0.648 | 16.59 | 15.97 | 23.00 | 55.80 | 0.983 | 18.566 |
| 200 | 0.599 | 17.34 | 16.42 | 23.33 | 57.33 | 1.267 | 20.645 |
| 250 | 0.573 | 17.76 | 16.69 | 23.50 | 58.19 | 1.556 | 21.964 |
| 300 | 0.557 | 18.02 | 16.86 | 23.59 | 58.72 | 1.848 | 22.831 |
| 350 | 0.547 | 18.18 | 16.98 | 23.65 | 59.06 | 2.143 | 23.426 |
| 400 | 0.540 | 18.30 | 17.06 | 23.69 | 59.29 | 2.438 | 23.854 |
| 450 | 0.535 | 18.38 | 17.11 | 23.71 | 59.45 | 2.735 | 24.173 |
| 500 | 0.532 | 18.44 | 17.15 | 23.73 | 59.57 | 3.033 | 24.420 |
| 600 | 0.527 | 18.51 | 17.21 | 23.76 | 59.73 | 3.629 | 24.782 |
| 700 | 0.524 | 18.56 | 17.24 | 23.77 | 59.83 | 4.227 | 25.038 |
| 800 | 0.522 | 18.59 | 17.27 | 23.78 | 59.89 | 4.826 | 25.237 |

Under 30 K the mesh is too coarse for the few modes that count. By 900 K the strain from warming has passed 1.7% in the mean or 3% in one direction, and a theory of first order gives no value.

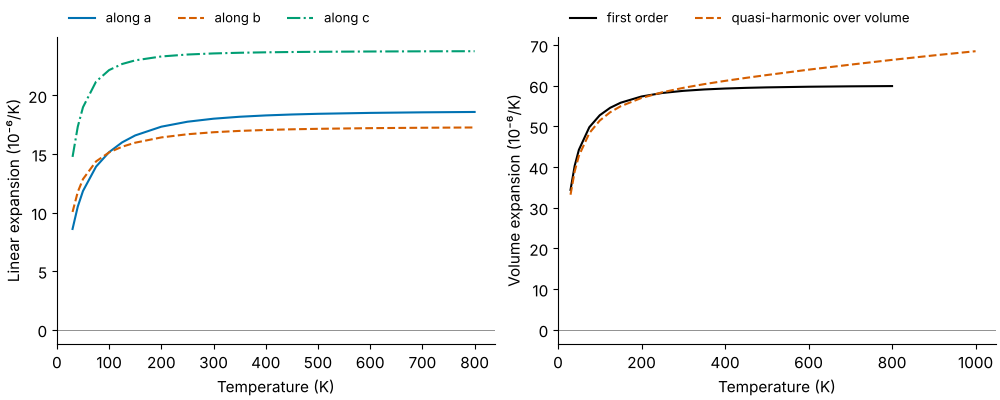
The coefficients of thermal expansion of S59, along the conventional cell's axes to first order (left) and of its volume (right). The first-order curves end before the strain from warming passes 1.7% in the mean or 3% in one direction. The quasi-harmonic curve ends where its least free energy leaves the volumes in the fit, or at 1,000 K.

#### The quasi-harmonic approximation over volume

At each of these volumes the cell's shape and the atoms were relaxed in the static potential, and the phonons were calculated again. Energies are in meV per atom, the static one being measured from the static minimum.

| Change (%) | Volume (Å³/atom) | Static energy | Static pressure (GPa) | Lowest mode (THz) | Mean (THz) | Phonons' free energy at 0 K | 300 K | 600 K | 900 K | In the fit |
| --- | --- | --- | --- | --- | --- | --- | --- | --- | --- | --- |
| −3.5 | 26.600 | 1.50 | 0.521 | 0.11 | 5.791 | 35.92 | −26.45 | −166.73 | −346.22 | yes |
| −2.0 | 27.013 | 0.47 | 0.281 | 0.11 | 5.775 | 35.82 | −26.89 | −167.59 | −347.52 | yes |
| −1.0 | 27.289 | 0.11 | 0.136 | 0.11 | 5.761 | 35.74 | −27.37 | −168.53 | −348.92 | yes |
| 0.0 | 27.564 | 0.00 | 0.000 | 0.10 | 5.749 | 35.66 | −27.76 | −169.28 | −350.04 | yes |
| 1.0 | 27.840 | 0.11 | −0.123 | 0.10 | 5.737 | 35.59 | −28.16 | −170.08 | −351.23 | yes |
| 2.0 | 28.116 | 0.42 | −0.232 | 0.09 | 5.727 | 35.53 | −28.56 | −170.86 | −352.39 | yes |
| 3.5 | 28.529 | 1.20 | −0.376 | 0.08 | 5.712 | 35.43 | −29.12 | −171.96 | −354.05 | yes |
| 5.0 | 28.942 | 2.34 | −0.499 | 0.08 | 5.698 | 35.35 | −29.61 | −172.92 | −355.48 | yes |
| 7.0 | 29.494 | 4.30 | −0.636 | 0.06 | 5.683 | 35.25 | −30.19 | −174.07 | −357.20 | yes |
| 9.5 | 30.183 | 7.31 | −0.757 | 0.03 | 5.668 | 35.16 | −30.80 | −175.25 | −358.96 | no |

Modes that are imaginary or under 0.1 THz are left out of the sums, and take their entropy with them. So the fit uses the longest run of volumes round the static one in which a real lowest mode keeps a third of its frequency, the share that is left out changes by under 0.05%, the cell relaxed, and the results lie on smooth curves.

The static energy is fitted by a third-order Birch–Murnaghan curve, which gives the calculated pressures within 0.01 GPa, and the phonons' free energy by a parabola, which misses it at 300 K by at most 0.097 meV per atom. Their sum F is least at the equilibrium volume. There B = V·∂²F/∂V², α = (∂s/∂V)/B with s the entropy, and Cp = Cv + T·V·B·α².

| T (K) | Volume (Å³/atom) | B (GPa) | α volume (10⁻⁶/K) | The same to first order | Cp (J/(K mol of atoms)) |
| --- | --- | --- | --- | --- | --- |
| 0 | 27.6530 | 12.6 | 0.0 | 0.0 | 0.000 |
| 50 | 27.6870 | 12.4 | 42.7 | 44.2 | 9.276 |
| 75 | 27.7189 | 12.3 | 48.3 | 49.8 | 12.754 |
| 100 | 27.7536 | 12.2 | 51.4 | 52.7 | 15.217 |
| 125 | 27.7905 | 12.1 | 53.5 | 54.6 | 17.092 |
| 150 | 27.8281 | 12.0 | 54.9 | 55.8 | 18.560 |
| 200 | 27.9063 | 11.8 | 57.0 | 57.3 | 20.631 |
| 250 | 27.9866 | 11.6 | 58.4 | 58.2 | 21.942 |
| 300 | 28.0691 | 11.4 | 59.5 | 58.7 | 22.801 |
| 350 | 28.1537 | 11.2 | 60.4 | 59.1 | 23.389 |
| 400 | 28.2391 | 11.0 | 61.2 | 59.3 | 23.810 |
| 450 | 28.3259 | 10.8 | 61.9 | 59.5 | 24.122 |
| 500 | 28.4142 | 10.6 | 62.6 | 59.6 | 24.364 |
| 600 | 28.5951 | 10.2 | 63.9 | 59.7 | 24.713 |
| 700 | 28.7796 | 9.8 | 65.2 | 59.8 | 24.959 |
| 800 | 28.9699 | 9.5 | 66.3 | 59.9 | 25.146 |
| 900 | 29.1638 | 9.1 | 67.4 | none | 25.298 |
| 1000 | 29.3628 | 8.8 | 68.5 | none | 25.427 |

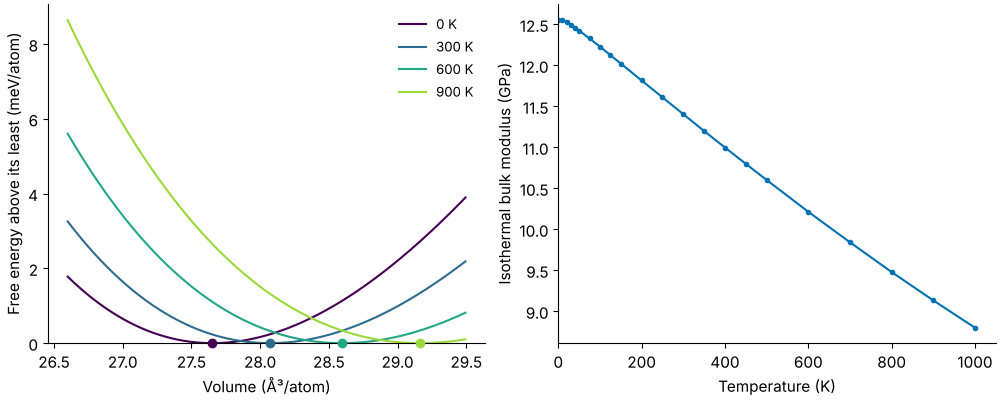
The fitted quasi-harmonic free energy of S59 against volume, each curve measured from its own lowest value, with a dot on each minimum that lies inside the range (left). The bulk modulus is the curvature at the minimum (right).

#### Error bars

The first-order calculation was repeated with a supercell of 672 atoms, a mesh of 8×6×4 and strains of ±1.0%. Its lowest mode is 0.18 THz. At 300 K the two runs give the following.

| Run | α along a (10⁻⁶/K) | along b | along c | α volume | γ = αBV/Cv | Static B (GPa) | Cp (J/(K mol of atoms)) | Entropy (J/(K mol of atoms)) |
| --- | --- | --- | --- | --- | --- | --- | --- | --- |
| Main | 18.02 | 16.86 | 23.59 | 58.72 | 0.56 | 12.91 | 22.83 | 36.50 |
| Repeated | 17.39 | 18.33 | 24.43 | 59.77 | 0.56 | 12.78 | 22.83 | 36.51 |

The fit over volume was repeated without an outer volume.

| Fit | B (GPa) | α volume (10⁻⁶/K) |
| --- | --- | --- |
| All volumes | 11.40 | 59.45 |
| Without the smallest | 11.93 | 58.64 |
| Without the largest | 10.97 | 63.72 |

| Value | Source | Arithmetic | Change |
| --- | --- | --- | --- |
| Volume expansion, first order (10⁻⁶/K) | supercell, mesh and strain | 59.77 − 58.72 | 1.05 |
| Volume expansion, first order (10⁻⁶/K) | the two theories | 59.45 − 58.72 | 0.73 |
| Volume expansion, quasi-harmonic over volume (10⁻⁶/K) | the two theories | 58.72 − 59.45 | −0.73 |
| Volume expansion, quasi-harmonic over volume (10⁻⁶/K) | the fit's range | 63.72 − 59.45 | 4.27 |
| Grüneisen parameter, αBV/Cv | supercell, mesh and strain | 0.56 − 0.56 | 0.00 |
| Grüneisen parameter, αBV/Cv | the two theories | 0.73 × 0.0095, which is BV/Cv in 10⁶ K | 0.01 |
| Cp (J/(K mol of atoms)) | supercell, mesh and strain | 22.83 − 22.83 | 0.00 |
| Cp (J/(K mol of atoms)) | the expansion's bar | 2 × 1.28/58.72 × 0.24, which is Cp − Cv | 0.01 |
| Vibrational entropy (J/(K mol of atoms)) | supercell, mesh and strain | 36.51 − 36.50 | 0.01 |
| Static bulk modulus (GPa) | supercell, mesh and strain | 12.78 − 12.91 | −0.13 |
| Bulk modulus, quasi-harmonic over volume (GPa) | the fit's range | 11.93 − 11.40 | 0.53 |

A value's bar is the root of the sum of the squares of its changes, and at least one in the last place that is printed.

### The polymorph's values

| At 300 K | Value | Error bar | The bar covers |
| --- | --- | --- | --- |
| Volume expansion, first order (10⁻⁶/K) | 58.7 | ±1.3 | supercell, mesh and strain; the two theories |
| Volume expansion, quasi-harmonic over volume (10⁻⁶/K) | 59.5 | ±4.3 | the two theories; the fit's range |
| Grüneisen parameter, αBV/Cv | 0.56 | ±0.01 | supercell, mesh and strain; the two theories |
| Cp (J/(K mol of atoms)) | 22.83 | ±0.01 | supercell, mesh and strain; the expansion's bar |
| Vibrational entropy (J/(K mol of atoms)) | 36.50 | ±0.01 | supercell, mesh and strain |
| Static bulk modulus (GPa) | 12.9 | ±0.1 | supercell, mesh and strain |
| Bulk modulus, quasi-harmonic over volume (GPa) | 11.4 | ±0.5 | the fit's range |
| Cp (J/(g K)) | 0.304 | ±0.001 | supercell, mesh and strain; the expansion's bar |
| Debye temperature of the hot limit, from the mean square frequency (K) | 448 | not calculated | nothing |

The linear expansion of S59 at 300 K, to first order and in 10⁻⁶/K, is:

| Run | Along a | Along b | Along c | Least principal value | Middle | Greatest |
| --- | --- | --- | --- | --- | --- | --- |
| Main | 18.0 | 16.9 | 23.6 | 5.4 | 15.0 | 38.4 |
| Repeated with other settings | 17.4 | 18.3 | 24.4 | 4.8 | 16.8 | 38.2 |

As a test, six supercells were drawn from the harmonic phonons' own distribution of displacements, with zero-point motion. This is the rms force that the harmonic constants miss in them, as a share of the whole, at the first of 100, 300 and 600 K where it passes 40%. The test's supercell is smaller than the phonons', and has harmonic constants of its own. A large share need not shift an element's mean frequency much.

| T (K) | All atoms of S59 | Si | Ti | Se | Pb |
| --- | --- | --- | --- | --- | --- |
| 300 | 27% | 23% | 26% | 29% | 44% |

No bar covers anharmonicity beyond the quasi-harmonic level or the functional's error. For Pb in S59 44% of the rms force isn't harmonic at 300 K, so that element's motion is rough from there. No separate long-range electric term is added to the phonons, so the splitting of longitudinal from transverse optical modes is missing at Γ and rough near it. Values above room temperature assume that the phase survives.

The route over volume fits a parabola to the phonons' free energy and entropy. On the same volumes, other polynomials give:

| T (K) | Fit | Volume expansion (10⁻⁶/K) | Bulk modulus (GPa) |
| --- | --- | --- | --- |
| 600 | Parabola, as above | 63.9 | 10.2 |
| 600 | Cubic | 54.4 | 12.3 |
| 600 | Quartic | 50.4 | 12.7 |

So these quasi-harmonic values hang on the fit's order, which no bar covers. The higher orders also follow the noise more, so they don't replace the parabola's.

## Thermal conductivity of the lattice of polymorph S59

The phonons here are calculated in the learned interatomic potential that was used for the structure search.

Phonons carry heat in two ways. Each mode travels as a particle until it is scattered, which gives κ = Σ c·v·v·τ/V from its heat capacity c, group velocity v and lifetime τ. Where branches lie closer together than their widths, heat also passes between them like a wave. That second part, the coherence, comes from the terms of the Green–Kubo formula that join two different branches at one wave vector, each weighted by a Lorentzian of their difference in frequency with the sum of their widths. It is negligible in simple crystals, but its share grows with temperature, and it can dominate in large or soft cells. Both need the modes' widths, and so the cubic part of the energy.

### Polymorph S59

The structure (28 atoms in the primitive cell) is at rest in the potential, and its harmonic constants come from a supercell of 1456 atoms.

#### How anharmonic it is

Six supercells were drawn at each temperature from the harmonic phonons' own distribution of displacements, with zero-point motion and without modes under 0.3 THz. The measure is the rms of the force that the harmonic constants miss, over the rms of the whole force. The test's supercell is smaller than the phonons', and has harmonic constants of its own. Perturbation theory is taken here to be rough where that passes 0.4.

| T (K) | All atoms | Si | Ti | Se | Pb |
| --- | --- | --- | --- | --- | --- |
| 100 | 0.160 | 0.146 | 0.159 | 0.169 | 0.241 |
| 300 | 0.273 | 0.233 | 0.259 | 0.286 | 0.435 |
| 600 | 0.385 | 0.289 | 0.395 | 0.390 | 0.656 |

#### Third-order force constants

Each atom of the primitive cell was moved by ±0.03 Å along each axis, together with each atom within 6.77 Å of it, in a supercell of 140 atoms. That took 47,592 supercells. From the force F on a third atom, Φ = −[F(+,+) − F(+,−) − F(−,+) + F(−,−)]/(4h²), where h is the step. The constants were kept for the 31,426 ordered sets of three atoms, the first in the primitive cell, that all lie within that range of one another. They should not depend on the order of the three, and averaging over the orders changed them by 0.89%. They should also sum to zero over any one atom, since moving the whole crystal costs nothing. The cut-off breaks that rule slightly, and restoring it changed them by 0.77%.

#### Widths

A mode decays into two others, or merges with one, at a rate given by the golden rule, and its width is that rate over 2π. The sum runs over a mesh of 160 wave vectors, of which 82 are distinct, with tetrahedra for the conservation of energy. Natural isotopes add a width that doesn't depend on temperature. Widths here are full widths in THz, and a lifetime is τ = 1/(2π × width). These are the optical modes at Γ. The rule fails for a mode that is wider than its frequency, and overstates the isotopes' width in a flat branch. No separate long-range electric term is added to the phonons, so the splitting of longitudinal from transverse optical modes is missing at Γ and rough near it.

| Mode | THz | Width at 100 K | 300 K | 600 K | From isotopes | Lifetime at 300 K (ps) |
| --- | --- | --- | --- | --- | --- | --- |
| 4 | 0.50 | 0.0057 | 0.0179 | 0.0361 | 0.0000 | 8.87 |
| 5 | 0.70 | 0.0051 | 0.0163 | 0.0328 | 0.0000 | 9.74 |
| 6 | 0.81 | 0.0107 | 0.0337 | 0.0677 | 0.0003 | 4.69 |
| 7 | 0.87 | 0.0197 | 0.0640 | 0.1291 | 0.0001 | 2.48 |
| 8 | 1.06 | 0.0333 | 0.1060 | 0.2134 | 0.0002 | 1.50 |
| 9 | 1.10 | 0.0238 | 0.0754 | 0.1516 | 0.0002 | 2.10 |
| 10 | 1.14 | 0.0176 | 0.0558 | 0.1123 | 0.0003 | 2.84 |
| 11 | 1.18 | 0.0106 | 0.0336 | 0.0677 | 0.0003 | 4.69 |
| 12 | 1.27 | 0.0242 | 0.0765 | 0.1539 | 0.0003 | 2.07 |
| 13 | 1.45 | 0.0379 | 0.1220 | 0.2460 | 0.0001 | 1.30 |
| 14 | 1.55 | 0.0174 | 0.0527 | 0.1056 | 0.0013 | 2.95 |
| 15 | 1.73 | 0.0226 | 0.0707 | 0.1421 | 0.0003 | 2.24 |
| 16 | 1.82 | 0.0171 | 0.0530 | 0.1065 | 0.0009 | 2.95 |
| 17 | 1.89 | 0.0451 | 0.1413 | 0.2838 | 0.0005 | 1.12 |
| 18 | 1.98 | 0.0240 | 0.0746 | 0.1499 | 0.0014 | 2.09 |
| 19 | 2.07 | 0.0325 | 0.1009 | 0.2027 | 0.0022 | 1.54 |
| 20 | 2.15 | 0.0289 | 0.0900 | 0.1807 | 0.0007 | 1.76 |
| 21 | 2.26 | 0.0372 | 0.1178 | 0.2369 | 0.0042 | 1.30 |
| 22 | 2.30 | 0.0420 | 0.1294 | 0.2596 | 0.0011 | 1.22 |
| 23 | 2.37 | 0.0272 | 0.0836 | 0.1678 | 0.0008 | 1.89 |
| 24 | 2.43 | 0.0195 | 0.0579 | 0.1158 | 0.0003 | 2.73 |
| 25 | 2.56 | 0.0392 | 0.1180 | 0.2361 | 0.0015 | 1.33 |
| 26 | 2.58 | 0.0414 | 0.1255 | 0.2515 | 0.0022 | 1.25 |
| 27 | 2.92 | 0.0813 | 0.2496 | 0.5007 | 0.0016 | 0.634 |
| 28 | 2.98 | 0.0345 | 0.1075 | 0.2160 | 0.0020 | 1.45 |
| 29 | 3.03 | 0.0545 | 0.1658 | 0.3323 | 0.0031 | 0.942 |
| 30 | 3.16 | 0.0213 | 0.0662 | 0.1330 | 0.0008 | 2.38 |
| 31 | 3.22 | 0.0132 | 0.0442 | 0.0899 | 0.0004 | 3.57 |
| 32 | 3.28 | 0.0358 | 0.1105 | 0.2219 | 0.0023 | 1.41 |
| 33 | 3.37 | 0.0406 | 0.1247 | 0.2503 | 0.0029 | 1.25 |
| 34 | 3.42 | 0.0250 | 0.0758 | 0.1521 | 0.0023 | 2.04 |
| 35 | 3.52 | 0.0200 | 0.0636 | 0.1284 | 0.0029 | 2.39 |
| 36 | 3.59 | 0.0334 | 0.1035 | 0.2083 | 0.0044 | 1.48 |
| 37 | 3.67 | 0.0175 | 0.0628 | 0.1291 | 0.0095 | 2.20 |
| 38 | 3.71 | 0.0522 | 0.1600 | 0.3214 | 0.0031 | 0.976 |
| 39 | 3.82 | 0.0405 | 0.1254 | 0.2523 | 0.0019 | 1.25 |
| 40 | 3.91 | 0.0075 | 0.0238 | 0.0481 | 0.0176 | 3.85 |
| 41 | 3.94 | 0.0253 | 0.0799 | 0.1611 | 0.0069 | 1.83 |
| 42 | 4.04 | 0.0260 | 0.0813 | 0.1636 | 0.0104 | 1.74 |
| 43 | 4.08 | 0.0414 | 0.1272 | 0.2556 | 0.0006 | 1.24 |
| 44 | 4.15 | 0.0104 | 0.0312 | 0.0624 | 0.0023 | 4.76 |
| 45 | 4.18 | 0.0118 | 0.0352 | 0.0705 | 0.0002 | 4.50 |
| 46 | 4.34 | 0.0460 | 0.1402 | 0.2817 | 0.0009 | 1.13 |
| 47 | 4.42 | 0.0412 | 0.1275 | 0.2565 | 0.0111 | 1.15 |
| 48 | 4.62 | 0.0614 | 0.1795 | 0.3585 | 0.0594 | 0.666 |
| 49 | 4.76 | 0.0402 | 0.1248 | 0.2512 | 0.0186 | 1.11 |
| 50 | 4.83 | 0.0177 | 0.0575 | 0.1171 | 0.0068 | 2.48 |
| 51 | 5.17 | 0.0157 | 0.0460 | 0.0920 | 0.0137 | 2.67 |
| 52 | 5.31 | 0.0484 | 0.1455 | 0.2919 | 0.0328 | 0.892 |
| 53 | 5.75 | 0.0270 | 0.0812 | 0.1629 | 0.0464 | 1.25 |
| 54 | 6.29 | 0.0025 | 0.0129 | 0.0280 | 0.0005 | 11.9 |
| 55 | 6.38 | 0.0184 | 0.0575 | 0.1174 | 0.0000 | 2.77 |
| 56 | 6.63 | 0.0154 | 0.0530 | 0.1091 | 0.0270 | 1.99 |
| 57 | 7.00 | 0.0169 | 0.0614 | 0.1269 | 0.0535 | 1.38 |
| 58 | 7.09 | 0.0457 | 0.1400 | 0.2819 | 0.0073 | 1.08 |
| 59 | 7.19 | 0.0200 | 0.0927 | 0.1956 | 0.0085 | 1.57 |
| 60 | 7.21 | 0.0177 | 0.0798 | 0.1682 | 0.0000 | 1.99 |
| 61 | 7.32 | 0.0613 | 0.1756 | 0.3506 | 0.0276 | 0.783 |
| 62 | 7.51 | 0.0351 | 0.0888 | 0.1746 | 0.0444 | 1.20 |
| 63 | 7.61 | 0.0666 | 0.1805 | 0.3579 | 0.0000 | 0.882 |
| 64 | 8.62 | 0.0607 | 0.1530 | 0.3003 | 0.0000 | 1.04 |
| 65 | 9.62 | 0.0704 | 0.1744 | 0.3415 | 0.1126 | 0.555 |
| 66 | 10.45 | 0.0671 | 0.2166 | 0.4408 | 0.0000 | 0.735 |
| 67 | 10.60 | 0.0212 | 0.0544 | 0.1075 | 0.0107 | 2.44 |
| 68 | 10.79 | 0.0244 | 0.0587 | 0.1148 | 0.0711 | 1.23 |
| 69 | 10.83 | 0.0377 | 0.0900 | 0.1757 | 0.1391 | 0.695 |
| 70 | 10.99 | 0.0785 | 0.1832 | 0.3550 | 0.1937 | 0.422 |
| 71 | 11.02 | 0.0460 | 0.1078 | 0.2098 | 0.0178 | 1.27 |
| 72 | 12.03 | 0.0451 | 0.1337 | 0.2680 | 0.0966 | 0.691 |
| 73 | 12.06 | 0.0373 | 0.0814 | 0.1565 | 0.0000 | 1.96 |
| 74 | 12.94 | 0.0429 | 0.1214 | 0.2418 | 0.0102 | 1.21 |
| 75 | 13.26 | 0.0307 | 0.0758 | 0.1479 | 0.0108 | 1.84 |
| 76 | 13.65 | 0.0163 | 0.0388 | 0.0752 | 0.0156 | 2.93 |
| 77 | 13.75 | 0.0396 | 0.1020 | 0.2001 | 0.1088 | 0.755 |
| 78 | 13.86 | 0.0159 | 0.0390 | 0.0759 | 0.0333 | 2.20 |
| 79 | 13.96 | 0.0100 | 0.0236 | 0.0458 | 0.0533 | 2.07 |
| 80 | 14.07 | 0.0151 | 0.0349 | 0.0672 | 0.1757 | 0.756 |
| 81 | 14.58 | 0.0193 | 0.0427 | 0.0819 | 0.0156 | 2.73 |
| 82 | 14.61 | 0.0277 | 0.0638 | 0.1229 | 0.0437 | 1.48 |
| 83 | 14.74 | 0.0365 | 0.0850 | 0.1639 | 0.0155 | 1.58 |
| 84 | 15.55 | 0.0035 | 0.0081 | 0.0156 | 0.1038 | 1.42 |

Over the whole mesh at 300 K, with the branches numbered by frequency and the means weighted by heat capacity:

| Branch | Mean THz | Heat capacity (kJ/(m³ K)) | Mean speed (km/s) | Mean width (THz) | Particle conductivity (mW/(m K)) |
| --- | --- | --- | --- | --- | --- |
| 1 | 0.55 | 17.8 | 0.851 | 0.0274 | 49.5 |
| 2 | 0.70 | 17.8 | 0.682 | 0.0266 | 51.2 |
| 3 | 0.79 | 17.8 | 0.688 | 0.0268 | 33.4 |
| 4 | 0.86 | 17.9 | 0.594 | 0.0303 | 23.7 |
| 5 | 0.95 | 17.9 | 0.499 | 0.0336 | 12.2 |
| 6 | 1.01 | 17.8 | 0.541 | 0.0331 | 13.2 |
| 7 | 1.08 | 17.8 | 0.453 | 0.0410 | 7.1 |
| 8 | 1.15 | 17.8 | 0.419 | 0.0485 | 5.2 |
| 9 | 1.22 | 17.8 | 0.404 | 0.0507 | 4.4 |
| 10 | 1.29 | 17.8 | 0.438 | 0.0535 | 4.8 |
| 11 | 1.37 | 17.8 | 0.502 | 0.0642 | 5.9 |
| 12 | 1.47 | 17.8 | 0.540 | 0.0677 | 5.6 |
| 13 | 1.57 | 17.8 | 0.419 | 0.0908 | 3.4 |
| 14 | 1.68 | 17.8 | 0.714 | 0.1015 | 14.4 |
| 15 | 1.80 | 17.8 | 0.649 | 0.0947 | 16.6 |
| 16 | 1.89 | 17.8 | 0.414 | 0.0828 | 7.4 |
| 17 | 1.97 | 17.7 | 0.314 | 0.0907 | 1.6 |
| 18 | 2.03 | 17.7 | 0.306 | 0.0734 | 3.9 |
| 19 | 2.09 | 17.7 | 0.384 | 0.0877 | 5.3 |
| 20 | 2.18 | 17.7 | 0.364 | 0.1028 | 9.5 |
| 21 | 2.28 | 17.7 | 0.310 | 0.1279 | 1.1 |
| 22 | 2.38 | 17.7 | 0.410 | 0.1275 | 5.6 |
| 23 | 2.48 | 17.7 | 0.479 | 0.0941 | 3.6 |
| 24 | 2.54 | 17.6 | 0.735 | 0.0721 | 20.0 |
| 25 | 2.61 | 17.6 | 0.392 | 0.0977 | 2.3 |
| 26 | 2.70 | 17.6 | 0.366 | 0.1326 | 1.4 |
| 27 | 2.82 | 17.6 | 0.556 | 0.1090 | 7.5 |
| 28 | 2.90 | 17.6 | 0.476 | 0.0974 | 4.7 |
| 29 | 2.97 | 17.6 | 0.666 | 0.0842 | 8.3 |
| 30 | 3.03 | 17.5 | 0.478 | 0.0988 | 4.1 |
| 31 | 3.10 | 17.5 | 0.587 | 0.0954 | 5.1 |
| 32 | 3.19 | 17.5 | 0.559 | 0.1365 | 7.1 |
| 33 | 3.29 | 17.5 | 0.468 | 0.1425 | 5.5 |
| 34 | 3.38 | 17.5 | 0.436 | 0.1327 | 4.9 |
| 35 | 3.48 | 17.4 | 0.476 | 0.1004 | 8.7 |
| 36 | 3.59 | 17.4 | 0.237 | 0.1632 | 0.5 |
| 37 | 3.65 | 17.4 | 0.284 | 0.1130 | 1.7 |
| 38 | 3.73 | 17.4 | 0.452 | 0.0957 | 4.2 |
| 39 | 3.80 | 17.3 | 0.609 | 0.0875 | 12.5 |
| 40 | 3.86 | 17.3 | 0.301 | 0.0794 | 1.5 |
| 41 | 3.90 | 17.3 | 0.422 | 0.0732 | 6.9 |
| 42 | 3.95 | 17.3 | 0.291 | 0.0792 | 2.4 |
| 43 | 4.03 | 17.3 | 0.225 | 0.1242 | 0.5 |
| 44 | 4.14 | 17.2 | 0.364 | 0.1389 | 6.7 |
| 45 | 4.27 | 17.2 | 0.371 | 0.1049 | 12.4 |
| 46 | 4.41 | 17.2 | 0.503 | 0.1238 | 32.8 |
| 47 | 4.55 | 17.1 | 0.533 | 0.1495 | 30.9 |
| 48 | 4.65 | 17.1 | 0.368 | 0.1298 | 11.0 |
| 49 | 4.76 | 17.1 | 0.393 | 0.1133 | 15.1 |
| 50 | 4.89 | 17.0 | 0.692 | 0.0877 | 32.4 |
| 51 | 5.09 | 16.9 | 0.880 | 0.0747 | 46.7 |
| 52 | 5.34 | 16.8 | 0.475 | 0.1563 | 23.3 |
| 53 | 5.70 | 16.7 | 0.548 | 0.1318 | 47.1 |
| 54 | 5.98 | 16.6 | 1.423 | 0.0490 | 105.7 |
| 55 | 6.60 | 16.3 | 0.753 | 0.0574 | 15.2 |
| 56 | 6.74 | 16.2 | 0.509 | 0.0775 | 4.7 |
| 57 | 6.93 | 16.2 | 0.277 | 0.0990 | 1.0 |
| 58 | 7.06 | 16.1 | 0.513 | 0.1258 | 2.5 |
| 59 | 7.16 | 16.1 | 0.214 | 0.2044 | 0.4 |
| 60 | 7.26 | 16.0 | 0.258 | 0.1992 | 0.6 |
| 61 | 7.33 | 16.0 | 0.331 | 0.1403 | 1.2 |
| 62 | 7.48 | 15.9 | 0.257 | 0.1155 | 0.6 |
| 63 | 8.01 | 15.6 | 0.639 | 0.2329 | 2.2 |
| 64 | 8.79 | 15.2 | 0.395 | 0.2734 | 0.6 |
| 65 | 9.61 | 14.7 | 0.171 | 0.3496 | 0.1 |
| 66 | 10.61 | 14.1 | 0.352 | 0.1511 | 1.1 |
| 67 | 10.73 | 14.1 | 0.325 | 0.1517 | 1.0 |
| 68 | 10.81 | 14.0 | 0.240 | 0.2010 | 0.5 |
| 69 | 10.86 | 14.0 | 0.297 | 0.1817 | 0.6 |
| 70 | 10.97 | 13.9 | 0.263 | 0.2129 | 0.4 |
| 71 | 11.05 | 13.9 | 0.343 | 0.2276 | 0.9 |
| 72 | 11.85 | 13.4 | 0.482 | 0.2153 | 1.0 |
| 73 | 12.53 | 12.9 | 2.222 | 0.1031 | 51.4 |
| 74 | 13.14 | 12.5 | 0.725 | 0.1750 | 5.1 |
| 75 | 13.32 | 12.4 | 0.263 | 0.3191 | 2.7 |
| 76 | 13.66 | 12.2 | 1.001 | 0.1400 | 15.0 |
| 77 | 13.81 | 12.1 | 0.344 | 0.1562 | 1.2 |
| 78 | 13.90 | 12.0 | 0.318 | 0.1145 | 1.0 |
| 79 | 13.99 | 12.0 | 0.188 | 0.1119 | 0.2 |
| 80 | 14.09 | 11.9 | 0.118 | 0.2799 | 0.2 |
| 81 | 14.30 | 11.8 | 0.912 | 0.0654 | 15.5 |
| 82 | 14.61 | 11.6 | 0.394 | 0.1968 | 1.4 |
| 83 | 15.06 | 11.3 | 1.486 | 0.0503 | 31.9 |
| 84 | 15.56 | 10.9 | 0.690 | 0.0578 | 8.6 |

The heat capacity comes to 1.36 MJ/(m³ K), and the last column to 0.931 W/(m K). The mean mode moves at 0.50 km/s and has a width of 0.11 THz, against a mean spacing between branches of 15.77/84 = 0.19 THz. Weighted by the particle conductivity, the median speed is 2.05 km/s, the median lifetime 5.0 ps and the median mean free path 10.0 nm.

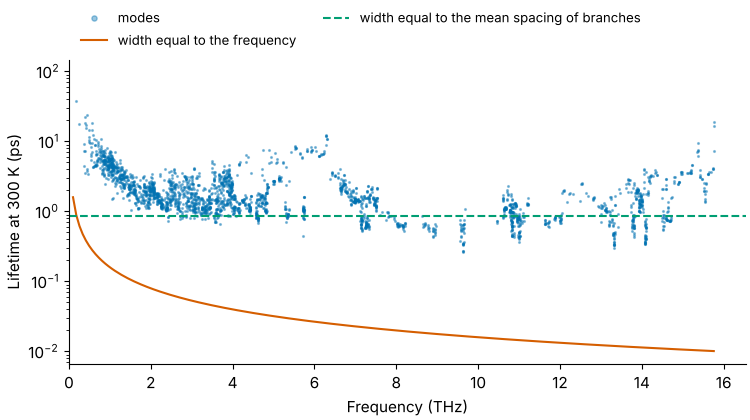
The lifetimes at 300 K of 2,500 modes of S59, picked at random from the mesh's distinct wave vectors. Modes below the dashed line overlap their neighbours, as do some above it where branches crowd. Below the solid line a mode would hardly oscillate, and none of those drawn lies there.

#### The conductivity

Conductivities are in W/(m K). x, y and z are the Cartesian axes in which the conventional cell's unit vectors are a = (1.000, 0.004, −0.001), b = (−0.043, 0.999, 0.004), c = (−0.151, −0.395, 0.906).

| T (K) | xx | yy | zz | yz | xz | xy | Mean as particles | Mean between branches | Mean in total | Width ÷ frequency, capped at 100%, mean by heat capacity |
| --- | --- | --- | --- | --- | --- | --- | --- | --- | --- | --- |
| 50 | 3.315 | 3.693 | 0.556 | 0.043 | 0.040 | 1.688 | 2.455 | 0.066 | 2.521 | 0.6% |
| 100 | 2.253 | 3.689 | 0.271 | 0.027 | 0.022 | 1.852 | 1.914 | 0.157 | 2.071 | 1.1% |
| 150 | 1.790 | 3.197 | 0.193 | 0.020 | 0.017 | 1.618 | 1.523 | 0.204 | 1.727 | 1.5% |
| 200 | 1.510 | 2.783 | 0.159 | 0.016 | 0.014 | 1.405 | 1.257 | 0.227 | 1.484 | 1.9% |
| 300 | 1.183 | 2.221 | 0.129 | 0.011 | 0.011 | 1.108 | 0.931 | 0.246 | 1.178 | 2.7% |
| 400 | 0.993 | 1.864 | 0.116 | 0.008 | 0.009 | 0.917 | 0.739 | 0.252 | 0.991 | 3.6% |
| 500 | 0.868 | 1.619 | 0.111 | 0.006 | 0.008 | 0.784 | 0.612 | 0.254 | 0.866 | 4.4% |
| 600 | 0.780 | 1.440 | 0.109 | 0.005 | 0.007 | 0.687 | 0.522 | 0.255 | 0.776 | 5.3% |
| 750 | 0.687 | 1.247 | 0.110 | 0.003 | 0.006 | 0.581 | 0.428 | 0.254 | 0.681 | 6.6% |
| 900 | 0.622 | 1.110 | 0.113 | 0.002 | 0.006 | 0.505 | 0.362 | 0.253 | 0.615 | 7.8% |

At 300 K the principal values are 0.128, 0.479 and 2.93, and the terms between branches give 21% of the mean. From 300 to 600 K the mean goes as T to the power −0.60, where particles with a classical heat capacity would give −1. The value at 50 K hangs on few modes, and is the least sure.

With the heat capacity C, the mean conductivity gives the diffusivity κ/C, which sets how fast a change of temperature spreads, and the effusivity √(κC), which sets how much heat a surface takes up.

| T (K) | κ (W/(m K)) | C (MJ/(m³ K)) | Diffusivity (mm²/s) | Effusivity (W √s/(m² K)) |
| --- | --- | --- | --- | --- |
| 100 | 2.07 | 0.912 | 2.27 | 1370 |
| 300 | 1.18 | 1.36 | 0.866 | 1270 |
| 600 | 0.776 | 1.46 | 0.531 | 1070 |

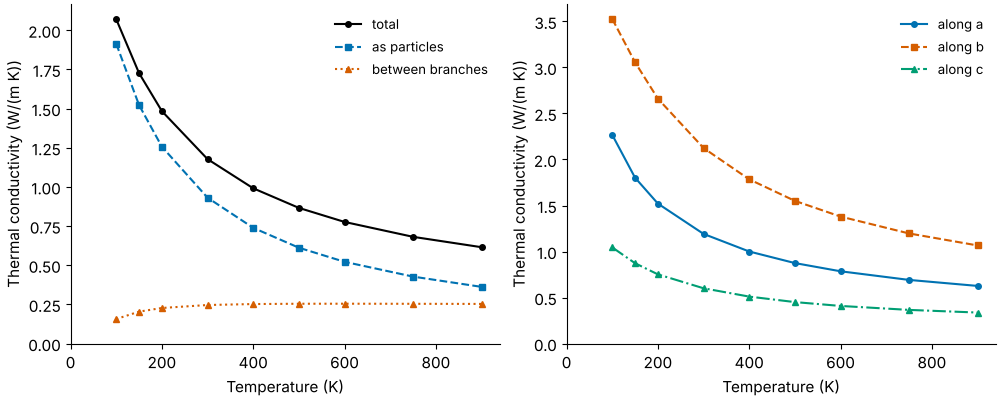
The lattice's thermal conductivity of S59, from the first run (on a mesh, with Lorentzian lines), as the mean over directions with its two parts (left), and in total along the conventional cell's axes (right).

#### Which phonons carry it

| Frequency (THz) | Particle conductivity at 300 K (mW/(m K)) |
| --- | --- |
| 0.00 to 0.79 | 144.8 |
| 0.79 to 1.58 | 75.2 |
| 1.58 to 2.36 | 62.8 |
| 2.36 to 3.15 | 62.0 |
| 3.15 to 3.94 | 45.1 |
| 3.94 to 4.73 | 107.7 |
| 4.73 to 5.52 | 112.1 |
| 5.52 to 6.30 | 150.0 |
| 6.30 to 7.09 | 25.6 |
| 7.09 to 7.88 | 4.4 |
| 7.88 to 8.67 | 1.2 |
| 8.67 to 9.46 | 0.5 |
| 9.46 to 10.24 | 0.1 |
| 10.24 to 11.03 | 3.6 |
| 11.03 to 11.82 | 1.2 |
| 11.82 to 12.61 | 33.7 |
| 12.61 to 13.40 | 25.1 |
| 13.40 to 14.18 | 19.1 |
| 14.18 to 14.97 | 29.9 |
| 14.97 to 15.76 | 27.0 |

| Mean free path up to (nm) | Share of the particle conductivity |
| --- | --- |
| 0.24 | 0.2% |
| 0.48 | 1.2% |
| 0.96 | 4.1% |
| 1.9 | 9.7% |
| 3.9 | 18.7% |
| 7.7 | 40.9% |
| 15 | 71.9% |
| 31 | 97.4% |

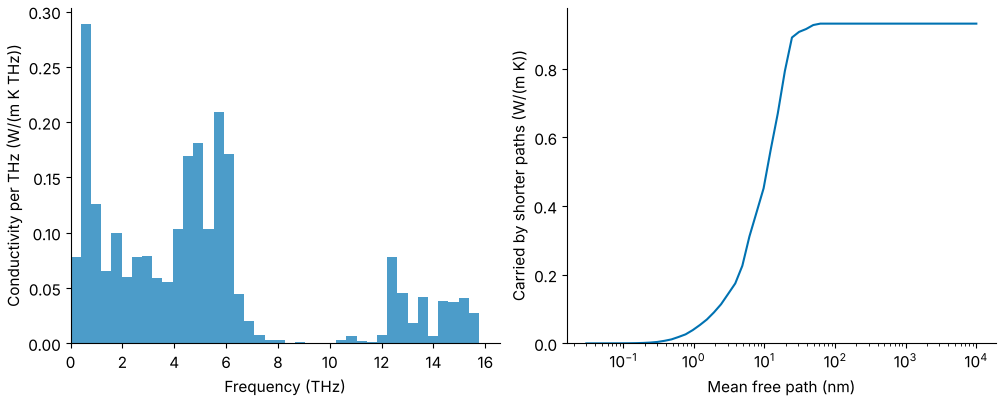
Which phonons of S59 carry the particle part of the conductivity at 300 K, by frequency (left) and accumulated over mean free path (right). Half of it comes from under 4.5 THz, and half from paths shorter than 10.0 nm.

Walls a distance L apart add a rate of about v/L to each mode. This is the mean conductivity with them, taking the terms between branches as unchanged, beside that of an isotopically pure crystal.

| T (K) | Large crystal | L = 10 nm | L = 30 nm | L = 100 nm | L = 1,000 nm | No isotopes |
| --- | --- | --- | --- | --- | --- | --- |
| 100 | 2.07 | 0.741 | 1.15 | 1.60 | 2.00 | 2.35 |
| 300 | 1.18 | 0.748 | 0.948 | 1.09 | 1.17 | 1.31 |
| 600 | 0.776 | 0.611 | 0.700 | 0.750 | 0.774 | 0.833 |

#### Convergence

At 300 K, as means over directions in W/(m K):

| Run | Wave vectors | Range of the constants (Å) | As particles | Between branches | Total |
| --- | --- | --- | --- | --- | --- |
| Main | 160 | 6.77 | 0.931 | 0.246 | 1.178 |
| Coarser mesh | 72 | 6.77 | 0.814 | 0.291 | 1.105 |
| Coarser mesh and shorter range | 72 | 5.55 | 0.888 | 0.293 | 1.181 |

The runs' differences give an error bar on the mean at 300 K. Where the finer mesh gives more, what a mesh misses is taken to go as its spacing.

| Source | Arithmetic | Change (W/(m K)) |
| --- | --- | --- |
| Mesh, carried on to an endless one | (1.178 − 1.105)/(∛(160/72) − 1) | 0.239 |
| Range of the constants | 1.181 − 1.105 | 0.076 |

The root of the sum of their squares is 0.251 W/(m K).

A finite mesh misses the longest sound waves, and relaxation times treat collisions that keep the crystal momentum as if they resisted the flow. Both tend to make the value too low, and leaving out four-phonon scattering and defects makes it too high.

### The polymorph's values

At 300 K the mean is 1.2 ± 0.3 W/(m K). That bar is the mean's alone, and covers the mesh and the range of the third-order constants, but those constants weren't tested against DFT for S59. It doesn't cover the harmonic supercell's size, four-phonon scattering, the shift of frequencies with temperature or defects, which may matter more.

At 300 K S59 conducts 1.19, 2.12 and 0.601 W/(m K) along its conventional axes a, b and c. Half of its particle part comes from mean free paths under 10.0 nm, and grains of 30 nm would bring the mean down to 0.948 W/(m K).

The formula for the coherence counts beating within one layer, chain or molecular unit as flow, even where no force joins that unit to the next. So it can overstate the conductivity across weak bonds, and with it the mean, which the bar doesn't cover. For Pb in S59 44% of the rms force isn't harmonic at 300 K, so that element's motion is rough from there. No separate long-range electric term is added to the phonons, so the splitting of longitudinal from transverse optical modes is missing at Γ and rough near it. The values are for a perfect crystal, and assume that the phase survives at each temperature.



Further known sources of error: the mesh of k-points or wave vectors.

## Powder patterns and thermal motion of polymorph S59

DFT here is VASP in r²SCAN+rVV10.

The phonons here are calculated in the learned interatomic potential that was used for the structure search.

A powder pattern is how a laboratory would recognise the phase. The lines' places follow from the cell by Bragg's law, λ = 2d sin θ, and their strengths from the structure factor F = Σ f·exp(−2π² g·U·g)·exp(2πi g·r), summed over the atoms. Here g is the reciprocal vector of length 1/d, r an atom's place, U its tensor of mean square displacements, and f its scattering strength. For X-rays f starts at the atomic number and falls with sin θ/λ, and for neutrons it's a fixed length, which doesn't grow with the atomic number. Both come from standard tables for neutral, natural atoms. The wavelength is set to λ = 1.5406 Å (copper Kα₁) throughout.

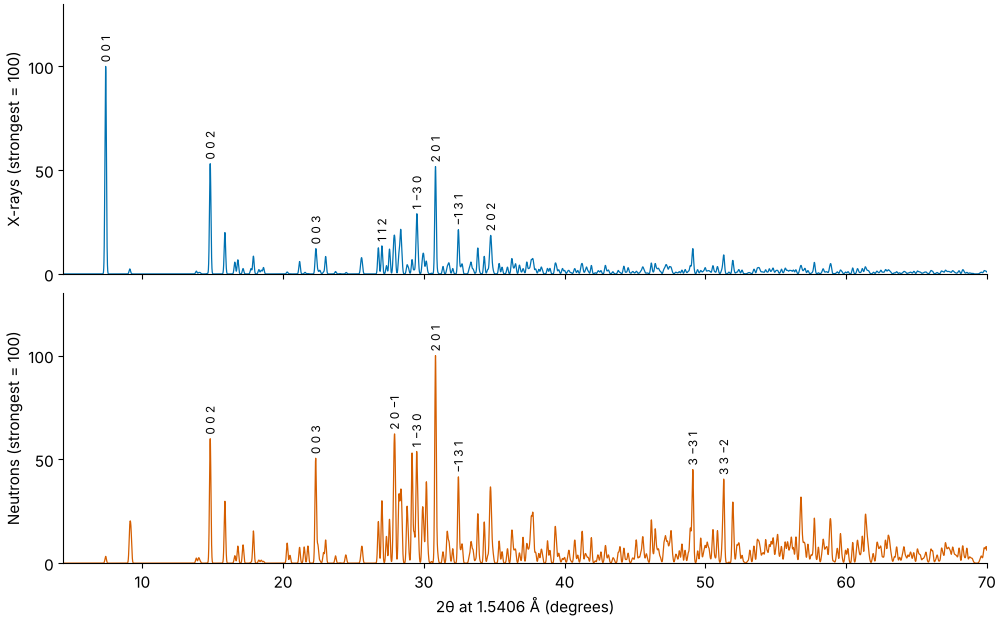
The calculated powder pattern of S59, for X-rays (top) and neutrons (bottom). Lines are given a full width of 0.12°, and some strong peaks are labelled, in the conventional cell of S59, by the reflection that adds the most at their top.

### Polymorph S59

DFT's static cell, in P1, has a = 6.364, b = 10.510 and c = 13.071 Å, with α = 112.6°, β = 98.9° and γ = 92.5°. The thermal strain comes from the learned potential's phonons in twelve strained cells. To first order it is the elastic compliance times Σ E·γ/V, where E is a mode's energy with its zero-point part, γ its Grüneisen tensor and V the volume. At 300 K that gives 0.58%, 0.54% and 0.72% along a, b and c. The cell then has a = 6.401, b = 10.566 and c = 13.165 Å, with α = 112.4°, β = 99.2° and γ = 92.7°, which is 1.9% larger in volume. The fractional coordinates are left as DFT's.

#### Thermal motion

An atom of mass m has U = Σ E·e·e*/(m·ω²), averaged over the mesh's wave vectors and summed over the branches, where E is a mode's energy with its zero-point part and e the atom's part of its eigenvector. These come from the learned potential's harmonic phonons, on a mesh of 12×8×6. A finite mesh misses a little of the longest waves' motion. At 300 K the distinct sites have the following, in Å², with B = 8π²U for the mean.

| Element and Wyckoff letter | x | y | z | Least U | Middle | Greatest | Mean U | B |
| --- | --- | --- | --- | --- | --- | --- | --- | --- |
| Si a | 0.5351 | 0.9099 | 0.1995 | 0.0096 | 0.0134 | 0.0242 | 0.0157 | 1.24 |
| Si a | 0.2971 | 0.0804 | 0.6447 | 0.0101 | 0.0223 | 0.0250 | 0.0192 | 1.51 |
| Si a | 0.0522 | 0.8465 | 0.6745 | 0.0099 | 0.0208 | 0.0271 | 0.0192 | 1.52 |
| Si a | 0.7929 | 0.6012 | 0.6771 | 0.0099 | 0.0200 | 0.0260 | 0.0186 | 1.47 |
| Si a | 0.5388 | 0.3356 | 0.6479 | 0.0099 | 0.0205 | 0.0232 | 0.0179 | 1.41 |
| Si a | 0.0457 | 0.1153 | 0.2166 | 0.0101 | 0.0123 | 0.0198 | 0.0141 | 1.11 |
| Ti a | 0.5042 | 0.5140 | 0.1204 | 0.0092 | 0.0145 | 0.0239 | 0.0159 | 1.25 |
| Ti a | 0.9983 | 0.3749 | 0.1122 | 0.0088 | 0.0145 | 0.0233 | 0.0155 | 1.23 |
| Se a | 0.6979 | 0.8117 | 0.6833 | 0.0139 | 0.0187 | 0.0766 | 0.0364 | 2.87 |
| Se a | 0.8930 | 0.9658 | 0.2823 | 0.0101 | 0.0134 | 0.0316 | 0.0184 | 1.45 |
| Se a | 0.0142 | 0.0817 | 0.0331 | 0.0158 | 0.0183 | 0.0234 | 0.0191 | 1.51 |
| Se a | 0.2336 | 0.0527 | 0.8040 | 0.0133 | 0.0189 | 0.0486 | 0.0269 | 2.13 |
| Se a | 0.1198 | 0.8727 | 0.5158 | 0.0170 | 0.0208 | 0.0512 | 0.0297 | 2.34 |
| Se a | 0.6489 | 0.1260 | 0.6364 | 0.0145 | 0.0189 | 0.0533 | 0.0289 | 2.28 |
| Se a | 0.4732 | 0.8260 | 0.0133 | 0.0173 | 0.0216 | 0.0475 | 0.0288 | 2.28 |
| Se a | 0.4032 | 0.7516 | 0.2571 | 0.0100 | 0.0157 | 0.0267 | 0.0175 | 1.38 |
| Se a | 0.3981 | 0.1165 | 0.3001 | 0.0113 | 0.0127 | 0.0214 | 0.0151 | 1.19 |
| Se a | 0.1792 | 0.2768 | 0.6291 | 0.0143 | 0.0198 | 0.0555 | 0.0299 | 2.36 |
| Se a | 0.3860 | 0.4175 | 0.2361 | 0.0108 | 0.0139 | 0.0252 | 0.0166 | 1.31 |
| Se a | 0.1805 | 0.4416 | 0.9729 | 0.0126 | 0.0186 | 0.0213 | 0.0175 | 1.38 |
| Se a | 0.6879 | 0.5284 | 0.8076 | 0.0167 | 0.0185 | 0.0388 | 0.0247 | 1.95 |
| Se a | 0.6311 | 0.4143 | 0.5191 | 0.0141 | 0.0185 | 0.0540 | 0.0289 | 2.28 |
| Se a | 0.1555 | 0.6492 | 0.6938 | 0.0155 | 0.0179 | 0.0674 | 0.0336 | 2.65 |
| Se a | 0.6670 | 0.3250 | 0.9722 | 0.0125 | 0.0172 | 0.0216 | 0.0171 | 1.35 |
| Se a | 0.9121 | 0.3193 | 0.2825 | 0.0124 | 0.0139 | 0.0262 | 0.0175 | 1.38 |
| Se a | 0.8885 | 0.5986 | 0.2249 | 0.0103 | 0.0141 | 0.0268 | 0.0171 | 1.35 |
| Pb a | 0.0442 | 0.7117 | 0.0727 | 0.0168 | 0.0202 | 0.0438 | 0.0269 | 2.13 |
| Pb a | 0.5161 | 0.1476 | 0.0806 | 0.0159 | 0.0231 | 0.0342 | 0.0244 | 1.93 |

| T (K) | Mean U of Si | Mean U of Ti | Mean U of Se | Mean U of Pb |
| --- | --- | --- | --- | --- |
| 0 | 0.0027 | 0.0023 | 0.0025 | 0.0019 |
| 100 | 0.0067 | 0.0059 | 0.0083 | 0.0087 |
| 200 | 0.0120 | 0.0107 | 0.0158 | 0.0172 |
| 300 | 0.0174 | 0.0157 | 0.0235 | 0.0257 |
| 400 | 0.0230 | 0.0208 | 0.0313 | 0.0342 |
| 600 | 0.0342 | 0.0310 | 0.0468 | 0.0512 |
| 900 | 0.0511 | 0.0464 | 0.0702 | 0.0768 |

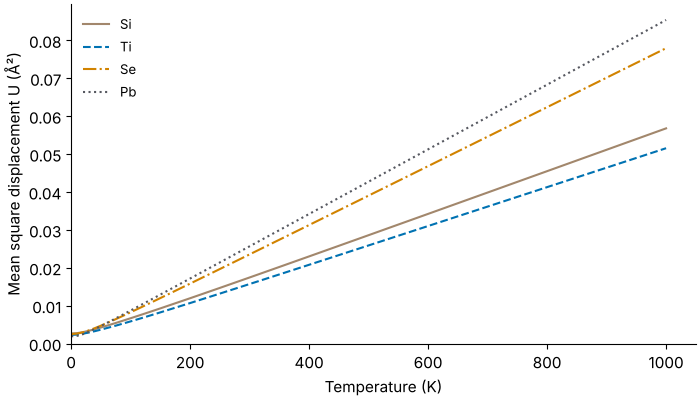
The harmonic mean square displacement along one direction in S59, averaged over directions and over each element's atoms. What remains at 0 K is zero-point motion.

#### The strongest X-ray line, worked through

For 0 0 1, d = 11.9413 Å, so 2θ = 7.40° and sin θ/λ = 0.0419 per Å. Each element's sum is over its atoms in the calculated cell of 28, and holds their phases and thermal factors.

| Element | f (electrons) | Sum, real part | Imaginary part |
| --- | --- | --- | --- |
| Si | 13.60 | −1.587 | −1.443 |
| Ti | 21.40 | 1.484 | 1.330 |
| Se | 33.49 | 0.045 | 0.424 |
| Pb | 81.11 | 1.763 | 0.922 |

Adding f times each sum gives |F| = 183.0 electrons. The line's strength is |F|² times the number of equivalent reflections, 2, times the Lorentz and polarisation factor (1 + cos²2θ)/(sin²θ·cos θ) = 477.6. Neutrons have the same form without the factor 1 + cos²2θ.

#### Lines

From 2θ = 3.1° to 70°, 530 distinct reflections reach 1% of the strongest for X-rays or for neutrons. These are the 150 strongest. Reflections that overlap are listed apart.

| h k l | d (Å) | 2θ (°) | Equivalents | X-ray F (electrons) | X-ray strength (strongest = 100) | Neutron F (fm) | Neutron strength (strongest = 100) |
| --- | --- | --- | --- | --- | --- | --- | --- |
| 0 0 1 | 11.9413 | 7.40 | 2 | 183.0 | 100.0 | 5.5 | 5.0 |
| 0 1 0 | 9.6989 | 9.11 | 2 | 34.9 | 2.4 | 14.7 | 24.0 |
| 0 1 −1 | 9.6075 | 9.20 | 2 | 7.9 | 0.1 | 13.8 | 20.8 |
| 0 0 2 | 5.9706 | 14.83 | 2 | 269.2 | 53.1 | 46.6 | 92.2 |
| 1 −1 0 | 5.5801 | 15.87 | 2 | 176.7 | 19.9 | 35.2 | 45.9 |
| 0 2 −1 | 5.2766 | 16.79 | 2 | 109.5 | 6.8 | 19.5 | 12.6 |
| 1 −1 1 | 5.1645 | 17.16 | 2 | 64.4 | 2.3 | 19.9 | 12.6 |
| −1 1 1 | 4.9529 | 17.89 | 2 | 131.0 | 8.6 | 28.5 | 23.9 |
| 0 1 2 | 4.3726 | 20.29 | 2 | 49.3 | 0.9 | 25.4 | 14.9 |
| 1 −1 2 | 4.1924 | 21.18 | 2 | 130.5 | 6.0 | 23.5 | 11.7 |
| 1 −2 1 | 4.1294 | 21.50 | 2 | 12.7 | 0.1 | 24.1 | 11.9 |
| 1 −2 0 | 4.0799 | 21.77 | 2 | 22.6 | 0.2 | 25.2 | 12.7 |
| 0 0 3 | 3.9804 | 22.32 | 2 | 157.1 | 7.8 | 62.1 | 73.5 |
| 1 2 −1 | 3.9523 | 22.48 | 2 | 62.0 | 1.2 | 25.7 | 12.4 |
| 1 2 −2 | 3.8847 | 22.87 | 2 | 55.1 | 0.9 | 20.6 | 7.7 |
| 1 1 −3 | 3.8593 | 23.03 | 2 | 168.4 | 8.4 | 30.9 | 17.1 |
| 0 3 −2 | 3.4738 | 25.62 | 2 | 120.8 | 3.4 | 24.3 | 8.6 |
| 1 −1 3 | 3.3273 | 26.77 | 2 | 241.8 | 12.6 | 47.9 | 30.9 |
| 1 1 2 | 3.2970 | 27.02 | 2 | 253.1 | 13.5 | 59.2 | 46.3 |
| 0 1 3 | 3.2586 | 27.35 | 2 | 139.3 | 4.0 | 39.2 | 19.8 |
| 0 1 −4 | 3.2343 | 27.56 | 2 | 164.9 | 5.5 | 38.0 | 18.4 |
| 0 3 0 | 3.2330 | 27.57 | 2 | 179.6 | 6.5 | 33.6 | 14.3 |
| 0 3 −3 | 3.2025 | 27.84 | 2 | 152.9 | 4.6 | 29.4 | 10.8 |
| 0 2 2 | 3.1974 | 27.88 | 2 | 223.8 | 9.9 | 59.7 | 44.4 |
| 1 −2 3 | 3.1967 | 27.89 | 2 | 59.5 | 0.7 | 27.8 | 9.6 |
| 2 0 −1 | 3.1891 | 27.96 | 2 | 247.3 | 12.0 | 73.3 | 66.5 |
| 0 2 −4 | 3.1583 | 28.23 | 2 | 204.4 | 8.0 | 58.7 | 41.9 |
| 1 −3 1 | 3.1457 | 28.35 | 2 | 313.1 | 18.7 | 57.6 | 39.9 |
| 1 2 1 | 3.1372 | 28.43 | 2 | 100.7 | 1.9 | 46.9 | 26.4 |
| 1 1 −4 | 3.0972 | 28.80 | 2 | 131.3 | 3.2 | 48.7 | 27.7 |
| 2 −1 0 | 3.0945 | 28.83 | 2 | 68.5 | 0.9 | 34.2 | 13.6 |
| −1 2 2 | 3.0858 | 28.91 | 2 | 116.9 | 2.5 | 29.5 | 10.1 |
| 1 −3 2 | 3.0594 | 29.17 | 2 | 196.0 | 6.9 | 84.4 | 81.4 |
| −2 1 1 | 3.0442 | 29.31 | 2 | 99.6 | 1.8 | 43.7 | 21.6 |
| 2 0 −2 | 3.0287 | 29.47 | 2 | 230.9 | 9.4 | 59.9 | 40.2 |
| 1 −3 0 | 3.0248 | 29.51 | 2 | 318.4 | 17.8 | 62.6 | 43.8 |
| 1 3 −2 | 3.0188 | 29.57 | 2 | 210.3 | 7.7 | 28.8 | 9.3 |
| 2 1 −1 | 3.0150 | 29.61 | 2 | 114.6 | 2.3 | 40.0 | 17.7 |
| 0 0 4 | 2.9853 | 29.91 | 2 | 189.6 | 6.1 | 56.8 | 35.1 |
| 1 2 −4 | 2.9770 | 29.99 | 2 | 215.3 | 7.8 | 44.1 | 21.1 |
| 2 1 −2 | 2.9632 | 30.14 | 2 | 126.8 | 2.7 | 37.3 | 15.0 |
| 1 3 −1 | 2.9579 | 30.19 | 2 | 161.4 | 4.3 | 68.3 | 50.0 |
| 2 −1 1 | 2.9491 | 30.28 | 2 | 54.3 | 0.5 | 27.5 | 8.0 |
| 2 0 1 | 2.8986 | 30.82 | 2 | 469.3 | 35.1 | 98.6 | 100.0 |
| 1 3 −3 | 2.8965 | 30.85 | 2 | 332.8 | 17.6 | 74.5 | 57.1 |
| 0 3 1 | 2.8500 | 31.36 | 2 | 153.1 | 3.6 | 29.1 | 8.4 |
| −2 1 2 | 2.8239 | 31.66 | 2 | 141.5 | 3.0 | 47.3 | 21.9 |
| 0 3 −4 | 2.8153 | 31.76 | 2 | 152.4 | 3.5 | 31.3 | 9.5 |
| 1 −3 3 | 2.8099 | 31.82 | 2 | 136.2 | 2.8 | 30.4 | 9.0 |
| 2 −2 0 | 2.7901 | 32.05 | 2 | 133.2 | 2.6 | 33.5 | 10.7 |
| −1 3 1 | 2.7569 | 32.45 | 2 | 351.7 | 17.7 | 72.3 | 48.8 |
| 2 1 −3 | 2.7545 | 32.48 | 2 | 158.5 | 3.6 | 41.1 | 15.8 |
| 2 0 −3 | 2.7345 | 32.72 | 2 | 180.9 | 4.6 | 38.2 | 13.4 |
| −2 2 1 | 2.6847 | 33.35 | 2 | 143.9 | 2.8 | 32.2 | 9.2 |
| 2 2 −2 | 2.6724 | 33.51 | 2 | 124.2 | 2.1 | 29.5 | 7.7 |
| 1 3 −4 | 2.6474 | 33.83 | 2 | 287.8 | 10.8 | 58.6 | 29.7 |
| 2 2 −1 | 2.6449 | 33.86 | 2 | 123.4 | 2.0 | 30.6 | 8.1 |
| 0 2 3 | 2.6127 | 34.29 | 2 | 258.4 | 8.5 | 60.1 | 30.5 |
| 0 2 −5 | 2.5842 | 34.69 | 2 | 228.8 | 6.5 | 53.2 | 23.4 |
| 0 1 4 | 2.5813 | 34.72 | 2 | 69.8 | 0.6 | 32.1 | 8.5 |
| 2 0 2 | 2.5785 | 34.76 | 2 | 329.3 | 13.3 | 62.7 | 32.3 |
| 1 1 −5 | 2.5369 | 35.35 | 2 | 206.1 | 5.0 | 45.3 | 16.4 |
| 1 2 −5 | 2.5225 | 35.56 | 2 | 163.5 | 3.1 | 32.4 | 8.3 |
| 1 −3 4 | 2.4962 | 35.95 | 2 | 164.3 | 3.1 | 36.5 | 10.3 |
| −2 2 2 | 2.4765 | 36.24 | 2 | 240.7 | 6.5 | 50.8 | 19.7 |
| 1 −4 2 | 2.4716 | 36.32 | 2 | 108.4 | 1.3 | 34.7 | 9.1 |
| 1 3 1 | 2.4581 | 36.53 | 2 | 202.7 | 4.5 | 33.8 | 8.6 |
| 0 4 0 | 2.4247 | 37.05 | 2 | 143.8 | 2.2 | 50.3 | 18.5 |
| 2 0 −4 | 2.4079 | 37.31 | 2 | 230.8 | 5.6 | 43.4 | 13.6 |
| 1 4 −2 | 2.3942 | 37.54 | 2 | 131.2 | 1.8 | 37.0 | 9.8 |
| 0 0 5 | 2.3883 | 37.63 | 2 | 237.2 | 5.8 | 63.9 | 29.1 |
| 2 2 −4 | 2.3820 | 37.74 | 2 | 225.8 | 5.2 | 59.4 | 25.0 |
| 1 −4 3 | 2.3789 | 37.79 | 2 | 140.9 | 2.0 | 43.4 | 13.3 |
| 1 4 −1 | 2.3198 | 38.79 | 2 | 165.7 | 2.7 | 49.6 | 16.6 |
| 2 3 −2 | 2.3099 | 38.96 | 2 | 166.8 | 2.7 | 37.5 | 9.4 |
| 2 2 1 | 2.2888 | 39.33 | 2 | 198.9 | 3.7 | 57.6 | 21.8 |
| 2 3 −3 | 2.2839 | 39.42 | 2 | 183.9 | 3.2 | 39.6 | 10.2 |
| 1 1 4 | 2.2354 | 40.31 | 2 | 127.5 | 1.4 | 37.6 | 8.9 |
| 1 −4 4 | 2.2155 | 40.69 | 2 | 134.2 | 1.6 | 40.5 | 10.1 |
| 0 4 1 | 2.2122 | 40.76 | 2 | 134.4 | 1.6 | 41.7 | 10.7 |
| 0 4 −5 | 2.1863 | 41.26 | 2 | 163.9 | 2.3 | 50.0 | 15.1 |
| 0 1 −6 | 2.1212 | 42.59 | 2 | 135.9 | 1.4 | 37.6 | 8.0 |
| 2 2 2 | 2.0589 | 43.94 | 2 | 96.2 | 0.7 | 43.1 | 10.0 |
| 0 5 −1 | 2.0467 | 44.22 | 2 | 215.6 | 3.3 | 44.6 | 10.6 |
| 1 −5 3 | 2.0080 | 45.12 | 2 | 120.5 | 1.0 | 44.3 | 10.1 |
| 0 4 2 | 1.9896 | 45.56 | 2 | 148.2 | 1.5 | 41.2 | 8.6 |
| 0 4 −6 | 1.9645 | 46.17 | 2 | 247.1 | 4.0 | 74.7 | 27.7 |
| 1 −2 6 | 1.9541 | 46.43 | 2 | 195.5 | 2.5 | 49.0 | 11.8 |
| −2 1 5 | 1.9534 | 46.45 | 2 | 194.3 | 2.4 | 52.0 | 13.3 |
| 1 2 4 | 1.9493 | 46.55 | 2 | 178.4 | 2.0 | 41.7 | 8.5 |
| 2 2 −6 | 1.9296 | 47.06 | 2 | 169.6 | 1.8 | 50.0 | 12.0 |
| 2 1 −6 | 1.9257 | 47.16 | 2 | 184.8 | 2.1 | 57.2 | 15.6 |
| 1 −5 0 | 1.9191 | 47.33 | 2 | 160.4 | 1.6 | 48.8 | 11.3 |
| 3 1 −4 | 1.9103 | 47.56 | 2 | 217.4 | 2.9 | 67.8 | 21.7 |
| 3 1 1 | 1.8881 | 48.16 | 2 | 132.9 | 1.0 | 44.4 | 9.1 |
| −1 3 4 | 1.8814 | 48.34 | 2 | 176.5 | 1.8 | 55.6 | 14.2 |
| 2 −4 4 | 1.8733 | 48.56 | 2 | 185.8 | 2.0 | 45.4 | 9.4 |
| 3 −3 0 | 1.8600 | 48.93 | 2 | 235.2 | 3.2 | 69.7 | 21.8 |
| 2 4 −5 | 1.8551 | 49.07 | 2 | 169.6 | 1.6 | 47.5 | 10.1 |
| 3 −3 1 | 1.8533 | 49.12 | 2 | 420.8 | 10.1 | 114.7 | 58.7 |
| 2 2 3 | 1.8414 | 49.46 | 2 | 145.1 | 1.2 | 43.1 | 8.2 |
| 1 3 −7 | 1.8340 | 49.67 | 2 | 106.8 | 0.6 | 56.2 | 13.8 |
| −3 3 1 | 1.8228 | 50.00 | 2 | 206.9 | 2.3 | 44.5 | 8.6 |
| 1 −5 5 | 1.8183 | 50.13 | 2 | 135.0 | 1.0 | 51.3 | 11.3 |
| 0 1 6 | 1.8138 | 50.26 | 2 | 144.8 | 1.1 | 43.5 | 8.1 |
| 3 −3 2 | 1.8040 | 50.55 | 2 | 211.5 | 2.4 | 43.7 | 8.1 |
| −1 5 1 | 1.8036 | 50.57 | 2 | 106.4 | 0.6 | 50.1 | 10.7 |
| 1 5 0 | 1.7936 | 50.87 | 2 | 181.1 | 1.7 | 62.8 | 16.6 |
| 3 3 −2 | 1.7791 | 51.31 | 2 | 404.7 | 8.4 | 118.4 | 58.1 |
| 0 6 −3 | 1.7589 | 51.95 | 2 | 332.4 | 5.5 | 95.1 | 36.8 |
| 3 1 2 | 1.7571 | 52.00 | 2 | 139.3 | 1.0 | 50.7 | 10.4 |
| −3 3 2 | 1.7490 | 52.26 | 2 | 60.4 | 0.2 | 47.5 | 9.1 |
| 3 −3 3 | 1.7215 | 53.16 | 2 | 88.6 | 0.4 | 48.8 | 9.3 |
| 1 −6 3 | 1.7135 | 53.43 | 2 | 163.7 | 1.3 | 45.6 | 8.1 |
| 0 0 7 | 1.7059 | 53.69 | 2 | 210.3 | 2.1 | 54.9 | 11.6 |
| 1 2 5 | 1.7023 | 53.81 | 2 | 184.6 | 1.6 | 48.1 | 8.9 |
| 1 −5 6 | 1.6885 | 54.28 | 2 | 207.5 | 1.9 | 65.9 | 16.4 |
| 3 3 −5 | 1.6775 | 54.67 | 2 | 105.9 | 0.5 | 54.5 | 11.1 |
| −1 5 2 | 1.6729 | 54.83 | 2 | 178.2 | 1.4 | 57.0 | 12.1 |
| −1 3 5 | 1.6646 | 55.13 | 2 | 150.9 | 1.0 | 61.0 | 13.8 |
| 1 −1 7 | 1.6568 | 55.41 | 2 | 175.3 | 1.3 | 45.9 | 7.7 |
| 1 6 −2 | 1.6491 | 55.69 | 2 | 215.4 | 2.0 | 50.1 | 9.1 |
| 3 1 −6 | 1.6448 | 55.85 | 2 | 163.6 | 1.1 | 56.1 | 11.4 |
| 2 0 −7 | 1.6377 | 56.12 | 2 | 172.8 | 1.3 | 67.1 | 16.1 |
| 3 −1 4 | 1.6338 | 56.26 | 2 | 201.9 | 1.7 | 54.1 | 10.5 |
| 1 3 −8 | 1.6289 | 56.44 | 2 | 140.1 | 0.8 | 59.7 | 12.7 |
| −1 4 4 | 1.6217 | 56.72 | 2 | 197.5 | 1.6 | 69.5 | 17.1 |
| 2 1 5 | 1.6195 | 56.80 | 2 | 118.3 | 0.6 | 50.4 | 8.9 |
| 3 1 3 | 1.6195 | 56.80 | 2 | 229.9 | 2.2 | 74.8 | 19.7 |
| 2 4 −7 | 1.6143 | 57.00 | 2 | 168.2 | 1.1 | 54.6 | 10.4 |
| 2 −5 5 | 1.6118 | 57.10 | 2 | 196.3 | 1.6 | 47.6 | 7.9 |
| −1 1 7 | 1.6071 | 57.28 | 2 | 177.7 | 1.3 | 56.5 | 11.1 |
| 1 1 −8 | 1.5953 | 57.74 | 2 | 173.7 | 1.2 | 50.6 | 8.8 |
| 4 0 −1 | 1.5952 | 57.75 | 2 | 211.6 | 1.8 | 48.0 | 7.9 |
| 4 0 −2 | 1.5945 | 57.77 | 2 | 181.8 | 1.3 | 47.8 | 7.8 |
| 3 3 −6 | 1.5880 | 58.03 | 2 | 122.5 | 0.6 | 58.9 | 11.8 |
| 1 4 −8 | 1.5797 | 58.37 | 2 | 184.8 | 1.3 | 50.2 | 8.5 |
| 2 −6 2 | 1.5729 | 58.65 | 2 | 135.7 | 0.7 | 53.6 | 9.6 |
| 4 0 0 | 1.5682 | 58.84 | 2 | 89.0 | 0.3 | 48.9 | 8.0 |
| 2 5 0 | 1.5680 | 58.85 | 2 | 225.4 | 1.9 | 57.4 | 11.0 |
| 4 0 −3 | 1.5662 | 58.92 | 2 | 296.8 | 3.3 | 77.0 | 19.7 |
| 2 0 6 | 1.5500 | 59.60 | 2 | 217.6 | 1.7 | 79.7 | 20.7 |
| −3 3 4 | 1.5414 | 59.96 | 2 | 151.0 | 0.8 | 52.3 | 8.8 |
| 2 −6 4 | 1.5297 | 60.47 | 2 | 204.3 | 1.5 | 51.9 | 8.6 |
| 2 6 −4 | 1.5094 | 61.37 | 2 | 237.3 | 1.9 | 88.6 | 24.6 |
| 3 −3 5 | 1.5079 | 61.44 | 2 | 94.3 | 0.3 | 51.8 | 8.4 |
| −3 4 3 | 1.4908 | 62.22 | 2 | 140.9 | 0.7 | 56.7 | 9.8 |
| 2 6 −2 | 1.4790 | 62.78 | 2 | 191.7 | 1.2 | 58.4 | 10.3 |
| −3 5 1 | 1.4727 | 63.07 | 2 | 193.8 | 1.2 | 68.0 | 13.9 |
| 4 0 −6 | 1.3673 | 68.58 | 2 | 121.3 | 0.4 | 55.4 | 8.2 |

### Limits

As a test, six supercells were drawn from the harmonic phonons' own distribution of displacements, with zero-point motion. This is the rms force that the harmonic constants miss in them, as a share of the whole, at the first of 100, 300 and 600 K where it passes 40%. The test's supercell is smaller than the phonons', and has harmonic constants of its own. A large share need not shift an element's mean frequency much.

| T (K) | All atoms of S59 | Si | Ti | Se | Pb |
| --- | --- | --- | --- | --- | --- |
| 300 | 27% | 23% | 26% | 29% | 44% |

Texture, absorption, anomalous scattering and diffuse scattering are left out. For Pb in S59 44% of the rms force isn't harmonic at 300 K, so that element's motion is rough from there. No separate long-range electric term is added to the phonons, so the splitting of longitudinal from transverse optical modes is missing at Γ and rough near it.

## Local structure and the atoms' vibrations of polymorph S59

The phonons here are calculated in the learned interatomic potential that was used for the structure search.

Total scattering and X-ray absorption fine structure see distances between atoms, blurred by vibration. Neighbours tend to move together, so the blur is less than their separate motions would give. For two atoms joined by the unit vector d, the mean square relative displacement is σ² = d·U₁·d + d·U₂·d − 2⟨(d·u₁)(d·u₂)⟩, where U is an atom's own mean square displacement and the last term is summed over all the phonons with their phases.

### Polymorph S59

The phonons are the learned potential's, from a supercell of 1456 atoms and a mesh of 12×8×6 wave vectors. Distances are those of its static structure, with no thermal expansion.

#### Near contacts

Each row is a set of contacts that symmetry makes equal, in the first shell of its two elements. Two elements are listed if their shortest distance is within 1.25 times the larger of their nearest-neighbour distances. A shell ends at the widest gap in their distances that begins within 1.35 times the shortest. σ² is in Å². The last column is the share of the two atoms' separate motion at 300 K that their moving together removes.

| Pair | Length (Å) | In the primitive cell | σ² at 20 K | σ² at 100 K | σ² at 200 K | σ² at 300 K | σ² at 450 K | σ² at 600 K | Correlation |
| --- | --- | --- | --- | --- | --- | --- | --- | --- | --- |
| Si–Se | 2.207 | 1 | 0.0018 | 0.0019 | 0.0021 | 0.0026 | 0.0034 | 0.0042 | 94% |
| Si–Se | 2.243 | 1 | 0.0019 | 0.0020 | 0.0023 | 0.0027 | 0.0036 | 0.0046 | 90% |
| Si–Se | 2.254 | 1 | 0.0019 | 0.0020 | 0.0023 | 0.0027 | 0.0036 | 0.0046 | 89% |
| Si–Se | 2.255 | 1 | 0.0020 | 0.0021 | 0.0024 | 0.0029 | 0.0039 | 0.0050 | 92% |
| Si–Se | 2.273 | 1 | 0.0020 | 0.0020 | 0.0023 | 0.0028 | 0.0037 | 0.0047 | 91% |
| Si–Se | 2.277 | 1 | 0.0020 | 0.0020 | 0.0023 | 0.0028 | 0.0037 | 0.0047 | 92% |
| Si–Se | 2.279 | 1 | 0.0020 | 0.0020 | 0.0023 | 0.0029 | 0.0038 | 0.0048 | 92% |
| Si–Se | 2.279 | 1 | 0.0020 | 0.0020 | 0.0023 | 0.0028 | 0.0038 | 0.0048 | 91% |
| Si–Se | 2.280 | 1 | 0.0020 | 0.0020 | 0.0024 | 0.0029 | 0.0038 | 0.0049 | 92% |
| Si–Se | 2.283 | 1 | 0.0020 | 0.0021 | 0.0024 | 0.0029 | 0.0038 | 0.0049 | 91% |
| Si–Se | 2.284 | 1 | 0.0020 | 0.0021 | 0.0024 | 0.0029 | 0.0038 | 0.0049 | 93% |
| Si–Se | 2.284 | 1 | 0.0020 | 0.0021 | 0.0024 | 0.0029 | 0.0039 | 0.0049 | 91% |
| Si–Se | 2.285 | 1 | 0.0020 | 0.0021 | 0.0024 | 0.0029 | 0.0039 | 0.0049 | 91% |
| Si–Se | 2.286 | 1 | 0.0020 | 0.0021 | 0.0024 | 0.0029 | 0.0039 | 0.0050 | 92% |
| Si–Se | 2.286 | 1 | 0.0020 | 0.0021 | 0.0024 | 0.0029 | 0.0039 | 0.0050 | 92% |
| Si–Se | 2.287 | 1 | 0.0020 | 0.0021 | 0.0024 | 0.0029 | 0.0039 | 0.0050 | 92% |
| Si–Se | 2.287 | 1 | 0.0020 | 0.0021 | 0.0024 | 0.0029 | 0.0039 | 0.0050 | 91% |
| Si–Se | 2.288 | 1 | 0.0020 | 0.0021 | 0.0024 | 0.0029 | 0.0039 | 0.0050 | 92% |
| Si–Se | 2.292 | 1 | 0.0020 | 0.0021 | 0.0024 | 0.0030 | 0.0040 | 0.0050 | 92% |
| Si–Se | 2.295 | 1 | 0.0021 | 0.0021 | 0.0025 | 0.0030 | 0.0041 | 0.0052 | 92% |
| Si–Se | 2.296 | 1 | 0.0021 | 0.0022 | 0.0026 | 0.0032 | 0.0043 | 0.0055 | 86% |
| Si–Se | 2.299 | 1 | 0.0021 | 0.0022 | 0.0026 | 0.0032 | 0.0043 | 0.0055 | 89% |
| Si–Se | 2.319 | 1 | 0.0022 | 0.0023 | 0.0028 | 0.0035 | 0.0047 | 0.0060 | 86% |
| Si–Se | 2.332 | 1 | 0.0023 | 0.0024 | 0.0029 | 0.0037 | 0.0051 | 0.0065 | 87% |
| Si–Pb | 3.401 | 1 | 0.0032 | 0.0052 | 0.0087 | 0.0125 | 0.0183 | 0.0241 | 62% |
| Si–Pb | 3.456 | 1 | 0.0033 | 0.0058 | 0.0098 | 0.0142 | 0.0208 | 0.0276 | 56% |
| Si–Pb | 3.595 | 1 | 0.0038 | 0.0075 | 0.0132 | 0.0193 | 0.0285 | 0.0378 | 48% |
| Si–Pb | 3.805 | 1 | 0.0039 | 0.0079 | 0.0142 | 0.0207 | 0.0306 | 0.0406 | 38% |
| Si–Pb | 3.880 | 1 | 0.0041 | 0.0089 | 0.0161 | 0.0236 | 0.0350 | 0.0465 | 36% |
| Si–Pb | 4.112 | 1 | 0.0048 | 0.0116 | 0.0214 | 0.0315 | 0.0468 | 0.0621 | 30% |
| Ti–Se | 2.312 | 1 | 0.0016 | 0.0017 | 0.0020 | 0.0026 | 0.0035 | 0.0045 | 91% |
| Ti–Se | 2.438 | 1 | 0.0021 | 0.0024 | 0.0032 | 0.0042 | 0.0060 | 0.0078 | 86% |
| Ti–Se | 2.439 | 1 | 0.0023 | 0.0027 | 0.0037 | 0.0051 | 0.0072 | 0.0095 | 85% |
| Ti–Se | 2.449 | 1 | 0.0021 | 0.0023 | 0.0030 | 0.0040 | 0.0056 | 0.0073 | 88% |
| Ti–Se | 2.552 | 1 | 0.0024 | 0.0028 | 0.0040 | 0.0055 | 0.0079 | 0.0104 | 78% |
| Ti–Se | 2.593 | 1 | 0.0027 | 0.0033 | 0.0049 | 0.0068 | 0.0098 | 0.0129 | 83% |
| Ti–Se | 2.599 | 1 | 0.0027 | 0.0034 | 0.0051 | 0.0071 | 0.0103 | 0.0136 | 77% |
| Ti–Se | 2.611 | 1 | 0.0026 | 0.0030 | 0.0043 | 0.0059 | 0.0085 | 0.0112 | 85% |
| Ti–Se | 2.625 | 1 | 0.0026 | 0.0030 | 0.0044 | 0.0060 | 0.0087 | 0.0114 | 82% |
| Ti–Se | 2.654 | 1 | 0.0029 | 0.0037 | 0.0056 | 0.0079 | 0.0115 | 0.0152 | 72% |
| Ti–Se | 2.852 | 1 | 0.0045 | 0.0080 | 0.0142 | 0.0207 | 0.0307 | 0.0407 | 46% |
| Pb–Se | 2.846 | 1 | 0.0023 | 0.0035 | 0.0060 | 0.0087 | 0.0129 | 0.0170 | 81% |
| Pb–Se | 2.905 | 1 | 0.0024 | 0.0038 | 0.0065 | 0.0095 | 0.0141 | 0.0187 | 78% |
| Pb–Se | 2.914 | 1 | 0.0025 | 0.0038 | 0.0066 | 0.0096 | 0.0143 | 0.0189 | 71% |
| Pb–Se | 2.929 | 1 | 0.0031 | 0.0061 | 0.0113 | 0.0166 | 0.0247 | 0.0329 | 70% |
| Pb–Se | 3.025 | 1 | 0.0033 | 0.0064 | 0.0118 | 0.0174 | 0.0259 | 0.0344 | 67% |
| Pb–Se | 3.122 | 1 | 0.0037 | 0.0076 | 0.0142 | 0.0209 | 0.0312 | 0.0415 | 55% |
| Pb–Se | 3.164 | 1 | 0.0043 | 0.0102 | 0.0194 | 0.0288 | 0.0430 | 0.0572 | 47% |
| Pb–Se | 3.170 | 1 | 0.0041 | 0.0094 | 0.0179 | 0.0265 | 0.0396 | 0.0527 | 31% |
| Pb–Se | 3.216 | 1 | 0.0036 | 0.0074 | 0.0138 | 0.0203 | 0.0303 | 0.0403 | 55% |
| Pb–Se | 3.229 | 1 | 0.0051 | 0.0134 | 0.0258 | 0.0384 | 0.0574 | 0.0764 | 28% |
| Pb–Se | 3.284 | 1 | 0.0043 | 0.0107 | 0.0203 | 0.0302 | 0.0451 | 0.0600 | 23% |
| Pb–Se | 3.306 | 1 | 0.0040 | 0.0090 | 0.0170 | 0.0253 | 0.0377 | 0.0502 | 61% |
| Pb–Se | 3.519 | 1 | 0.0044 | 0.0124 | 0.0239 | 0.0355 | 0.0531 | 0.0707 | 35% |
| Pb–Se | 3.602 | 1 | 0.0040 | 0.0105 | 0.0200 | 0.0297 | 0.0443 | 0.0590 | 35% |

Where a shell is narrow, a measurement sees its thermal σ² and the static variance of its lengths added together. By kind, and split at any gap of over 0.2 Å, these are:

| Pair | Contacts in the primitive cell | Mean length (Å) | Static variance (Å²) | Thermal σ² at 20 K (Å²) | At 300 K | Range of lengths (Å) | Range of σ² at 300 K |
| --- | --- | --- | --- | --- | --- | --- | --- |
| Si–Se | 24 | 2.281 | 0.0006 | 0.0020 | 0.0030 | 2.207 to 2.332 | 0.0026 to 0.0037 |
| Si–Pb from 3.40 Å | 3 | 3.484 | 0.0067 | 0.0034 | 0.0153 | 3.401 to 3.595 | 0.0125 to 0.0193 |
| Si–Pb from 3.81 Å | 2 | 3.843 | 0.0014 | 0.0040 | 0.0221 | 3.805 to 3.880 | 0.0207 to 0.0236 |
| Si–Pb from 4.11 Å | 1 | 4.112 | 0.0000 | 0.0048 | 0.0315 | 4.112 to 4.112 | 0.0315 to 0.0315 |
| Ti–Se | 11 | 2.557 | 0.0188 | 0.0026 | 0.0069 | 2.312 to 2.852 | 0.0026 to 0.0207 |
| Pb–Se from 2.85 Å | 12 | 3.092 | 0.0239 | 0.0036 | 0.0210 | 2.846 to 3.306 | 0.0087 to 0.0384 |
| Pb–Se from 3.52 Å | 2 | 3.561 | 0.0017 | 0.0042 | 0.0326 | 3.519 to 3.602 | 0.0297 to 0.0355 |

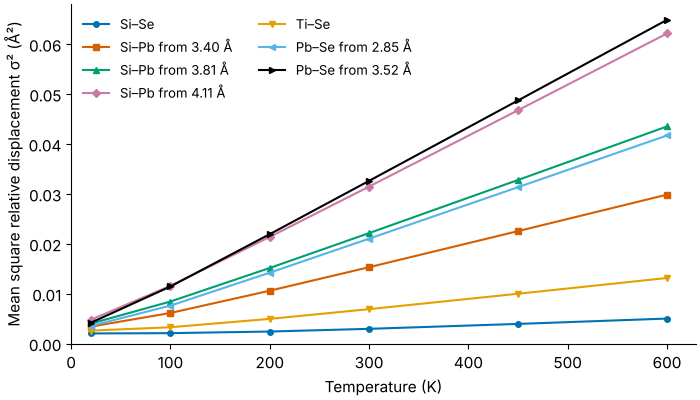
The mean σ² of each kind of near contact in S59. A stiff bond has a small value that rises slowly.

#### Pair distribution

Every pair within 13.5 Å adds a Gaussian of variance σ² at its distance. With ρᵢⱼ(r) the pairs of two elements per Å and per atom, each counted from both of its atoms, ρ the atoms per Å³ and w an element's weight, G(r) = Σ wᵢ·wⱼ·ρᵢⱼ(r)/(⟨w⟩²·r) − 4πr·ρ. Here ρ = 1/27.564. For X-rays w is taken as the atomic number, and for neutrons it is the natural element's scattering length in pymatgen's table. That length is negative for Ti, whose pairs with the other elements give negative peaks. At 300 K, in 1/Å²:

| r (Å) | X-rays | neutrons |
| --- | --- | --- |
| 1.20 | −0.55 | −0.55 |
| 1.30 | −0.59 | −0.59 |
| 1.40 | −0.64 | −0.64 |
| 1.50 | −0.68 | −0.68 |
| 1.60 | −0.73 | −0.73 |
| 1.70 | −0.78 | −0.78 |
| 1.80 | −0.82 | −0.82 |
| 1.90 | −0.87 | −0.87 |
| 2.00 | −0.91 | −0.91 |
| 2.10 | −0.93 | −0.91 |
| 2.20 | −0.07 | 0.59 |
| 2.30 | 1.36 | 2.60 |
| 2.40 | −0.42 | −0.94 |
| 2.50 | −0.60 | −1.62 |
| 2.60 | −0.58 | −1.70 |
| 2.70 | −0.70 | −1.37 |
| 2.80 | −0.39 | −0.82 |
| 2.90 | 0.08 | −0.40 |
| 3.00 | 0.03 | −0.31 |
| 3.10 | −0.13 | −0.44 |
| 3.20 | −0.01 | −0.26 |
| 3.30 | 0.40 | 0.37 |
| 3.40 | 1.27 | 1.59 |
| 3.50 | 1.31 | 1.55 |
| 3.60 | 1.19 | 1.24 |
| 3.70 | 1.38 | 1.52 |
| 3.80 | 1.56 | 2.04 |
| 3.90 | 1.32 | 1.99 |
| 4.00 | 0.59 | 1.02 |
| 4.10 | 0.04 | 0.09 |
| 4.20 | −0.19 | −0.38 |
| 4.30 | −0.38 | −0.60 |
| 4.40 | −0.65 | −0.76 |
| 4.50 | −0.92 | −0.89 |
| 4.60 | −0.99 | −0.89 |
| 4.70 | −0.86 | −0.78 |
| 4.80 | −0.69 | −0.62 |
| 4.90 | −0.62 | −0.53 |
| 5.00 | −0.68 | −0.59 |
| 5.10 | −0.70 | −0.59 |
| 5.20 | −0.65 | −0.59 |
| 5.30 | −0.65 | −0.68 |
| 5.40 | −0.57 | −0.66 |
| 5.50 | −0.26 | −0.46 |
| 5.60 | 0.14 | −0.20 |
| 5.70 | 0.43 | −0.01 |
| 5.80 | 0.51 | 0.07 |
| 5.90 | 0.43 | 0.10 |
| 6.00 | 0.34 | 0.13 |
| 6.10 | 0.38 | 0.28 |
| 6.20 | 0.59 | 0.66 |
| 6.30 | 0.70 | 0.92 |
| 6.40 | 0.51 | 0.77 |
| 6.50 | 0.21 | 0.41 |
| 6.60 | 0.06 | 0.17 |
| 6.70 | 0.10 | 0.16 |
| 6.80 | 0.25 | 0.35 |
| 6.90 | 0.34 | 0.52 |
| 7.00 | 0.28 | 0.46 |
| 7.10 | 0.17 | 0.31 |
| 7.20 | 0.13 | 0.25 |
| 7.30 | 0.14 | 0.28 |
| 7.40 | 0.15 | 0.26 |
| 7.50 | 0.14 | 0.14 |
| 7.60 | 0.12 | −0.02 |
| 7.70 | 0.03 | −0.18 |
| 7.80 | −0.08 | −0.29 |
| 7.90 | −0.18 | −0.35 |
| 8.00 | −0.27 | −0.40 |

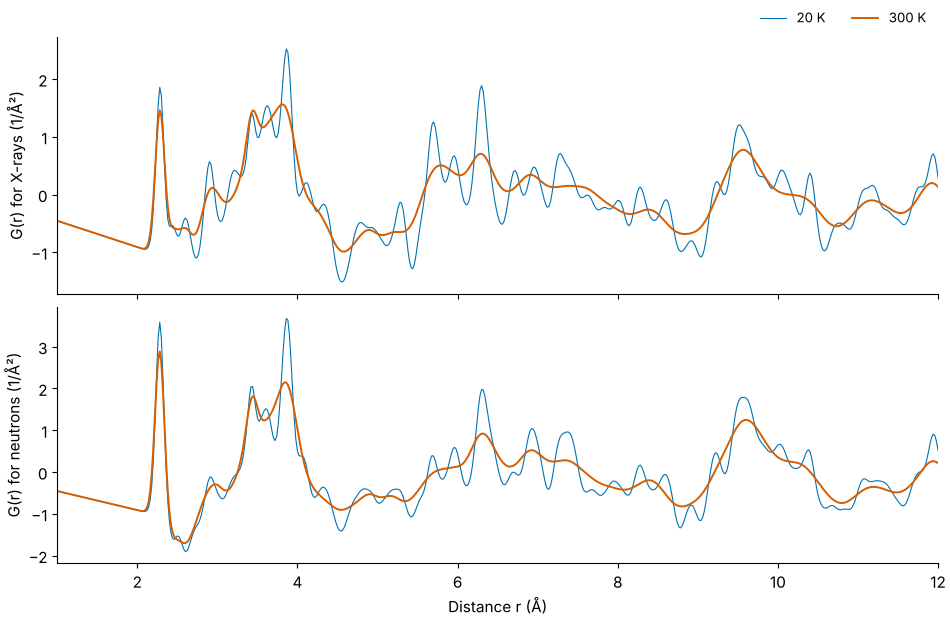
The reduced pair distribution function of S59 at 20 and 300 K, weighted for X-rays and for neutrons. The peaks' widths come from harmonic vibration alone, with no instrument's blur.

#### Kinetic energies and isotopes

An atom's kinetic energy K is half of its share of every mode's energy, and its mean force constant is its mass times its mean square angular frequency. K exceeds the classical 3kT/2 by an amount that, when hot, goes as the force constant over the mass, so among one element's sites the stiffest draws the heavy isotopes most. Modes too soft to count elsewhere are given their classical energy here. For a nominal isotope one unit heavier than the element's mean mass m, whether or not it has one, ln β = (K/kT − 3/2)/(m + 1), to first order in the mass. For the first site below at 300 K that is (49.727/25.852 − 1.5)/(28.09 + 1) = 14.56×10⁻³. Between two phases at equilibrium the difference of their 1000 ln β is the vibrational part of the fractionation, per thousand. In the heaviest elements the nucleus's size matters more.

| Element | Atoms | Nearest neighbour (Å) | K at 20 K (meV) | K at 300 K | K at 600 K | Force constant (N/m) | 1000 ln β at 300 K | At 600 K |
| --- | --- | --- | --- | --- | --- | --- | --- | --- |
| Si | 1 | 2.207 | 34.804 | 49.727 | 83.319 | 261 | 14.56 | 3.83 |
| Si | 1 | 2.279 | 34.941 | 49.880 | 83.409 | 266 | 14.77 | 3.89 |
| Si | 1 | 2.279 | 35.129 | 49.997 | 83.474 | 269 | 14.92 | 3.94 |
| Si | 1 | 2.277 | 35.270 | 50.077 | 83.518 | 271 | 15.03 | 3.96 |
| Si | 1 | 2.273 | 34.862 | 49.839 | 83.387 | 265 | 14.71 | 3.88 |
| Si | 1 | 2.243 | 34.354 | 49.444 | 83.161 | 254 | 14.18 | 3.73 |
| Ti | 1 | 2.312 | 22.723 | 43.835 | 80.155 | 199 | 4.00 | 1.03 |
| Ti | 1 | 2.438 | 20.540 | 42.852 | 79.638 | 159 | 3.23 | 0.82 |
| Se | 1 | 2.283 | 13.056 | 41.090 | 78.749 | 151 | 1.12 | 0.29 |
| Se | 1 | 2.296 | 14.122 | 41.076 | 78.735 | 149 | 1.11 | 0.29 |
| Se | 1 | 2.255 | 11.933 | 40.486 | 78.431 | 111 | 0.83 | 0.21 |
| Se | 1 | 2.279 | 13.611 | 41.178 | 78.793 | 157 | 1.16 | 0.30 |
| Se | 1 | 2.279 | 13.321 | 41.138 | 78.774 | 154 | 1.14 | 0.29 |
| Se | 1 | 2.286 | 13.201 | 41.090 | 78.748 | 151 | 1.12 | 0.29 |
| Se | 1 | 2.207 | 11.066 | 40.455 | 78.422 | 110 | 0.81 | 0.21 |
| Se | 1 | 2.254 | 14.121 | 40.962 | 78.674 | 141 | 1.06 | 0.27 |
| Se | 1 | 2.319 | 13.924 | 40.938 | 78.660 | 139 | 1.04 | 0.27 |
| Se | 1 | 2.285 | 13.161 | 41.090 | 78.749 | 151 | 1.12 | 0.29 |
| Se | 1 | 2.312 | 13.420 | 40.804 | 78.591 | 130 | 0.98 | 0.25 |
| Se | 1 | 2.449 | 13.334 | 40.589 | 78.473 | 115 | 0.88 | 0.22 |
| Se | 1 | 2.280 | 13.441 | 41.108 | 78.757 | 152 | 1.13 | 0.29 |
| Se | 1 | 2.273 | 13.551 | 41.224 | 78.820 | 160 | 1.18 | 0.31 |
| Se | 1 | 2.284 | 13.068 | 41.082 | 78.744 | 150 | 1.11 | 0.29 |
| Se | 1 | 2.438 | 13.181 | 40.549 | 78.453 | 113 | 0.86 | 0.22 |
| Se | 1 | 2.243 | 13.304 | 40.855 | 78.621 | 135 | 1.00 | 0.26 |
| Se | 1 | 2.439 | 13.516 | 40.640 | 78.499 | 119 | 0.90 | 0.23 |
| Pb | 1 | 2.846 | 5.823 | 39.141 | 77.739 | 60 | 0.07 | 0.02 |
| Pb | 1 | 2.914 | 5.579 | 39.095 | 77.716 | 53 | 0.06 | 0.01 |

### Limits

As a test, six supercells were drawn from the harmonic phonons' own distribution of displacements, with zero-point motion. This is the rms force that the harmonic constants miss in them, as a share of the whole, at the first of 100, 300 and 600 K where it passes 40%. The test's supercell is smaller than the phonons', and has harmonic constants of its own. A large share need not shift an element's mean frequency much.

| T (K) | All atoms of S59 | Si | Ti | Se | Pb |
| --- | --- | --- | --- | --- | --- |
| 300 | 27% | 23% | 26% | 29% | 44% |

The motion is harmonic, so the peaks are symmetric. These values have no error bar of their own. For Pb in S59 44% of the rms force isn't harmonic at 300 K, so that element's motion is rough from there. No separate long-range electric term is added to the phonons, so the splitting of longitudinal from transverse optical modes is missing at Γ and rough near it. A shell ends at the widest gap in its distances that begins within 1.35 times the shortest. For loose contacts a small change of structure can move that end far, so their counts and means can't be compared between polymorphs. The Si–Pb contacts stop at 4.112 Å, and the next is at 4.788 Å.

## Optical properties of TiSi3PbSe9 in polymorph S59

It is one ordered structure, in space group P1.

#### Set-up

The cell has 28 atoms, and these vectors in Å, which fix the axes x, y and z and all fractional coordinates: a₁ = (6.3638, 0.0092, -0.0141); a₂ = (-0.4764, 10.4988, 0.0435); a₃ = (-1.9899, -5.1745, 11.8371). The ground state is that of r²SCAN+rVV10 in VASP, at 600 eV on a 3×2×2 mesh, with 188 valence electrons.

```
       N       E                     dE             d eps       ncg     rms          rms(c)
DAV:   1    -0.467891325043E+03   -0.46789E+03   -0.95360E+00  3096   0.317E+01    0.814E+00
DAV:   2    -0.466648875401E+03    0.12424E+01   -0.55889E+00  3192   0.263E+01    0.858E+00
DAV:   3    -0.465773958608E+03    0.87492E+00   -0.39395E+00  3056   0.258E+01    0.315E+00
DAV:   4    -0.465732536449E+03    0.41422E-01   -0.63380E-01  3288   0.612E+00    0.152E+00
DAV:   5    -0.465731550194E+03    0.98626E-03   -0.15940E-01  3144   0.318E+00    0.978E-01
DAV:   6    -0.465716386047E+03    0.15164E-01   -0.69964E-02  3248   0.257E+00    0.383E-01
DAV:   7    -0.465715647662E+03    0.73839E-03   -0.15642E-02  3024   0.968E-01    0.866E-02
DAV:   8    -0.465715733980E+03   -0.86319E-04   -0.20843E-03  3424   0.255E-01    0.397E-02
DAV:   9    -0.465715738147E+03   -0.41665E-05   -0.33031E-04  3248   0.127E-01    0.266E-02
DAV:  10    -0.465715737480E+03    0.66635E-06   -0.10314E-04  2888   0.808E-02    0.139E-02
DAV:  11    -0.465715732692E+03    0.47888E-05   -0.15071E-05  1728   0.495E-02
   1 F= -.46571573E+03 E0= -.46571573E+03  d E =-.259808E-25
```

Its density was then held while many empty bands were found on other meshes. ε₂ is the sum of the squared dipoles of all the vertical transitions at each energy, broadened by Gaussians of 0.1 eV, since tetrahedra need too much memory in so large a cell. This treats electrons and holes as independent, so it has no excitons, no local fields and no transitions that need a phonon. These are the optical run's main settings.

```
ENCUT = 600
NBANDS = 320
ISMEAR = 0
SIGMA = 0.1
METAGGA = R2SCAN
LUSE_VDW = True
BPARAM = 11.95
CPARAM = 0.0093
ICHARG = 11
LOPTICS = True
OMEGAMAX = 120
NEDOS = 12001
CSHIFT = 1e-06
```

#### Convergence

Both meshes are moved off Γ by half a step, along each axis that has more than one point. A point that lies right on a light band's edge gives that edge too much weight. Here the edge isn't at Γ, so the mesh whose least direct gap is nearer the true one may overshoot, and the other fall short.

On the 4×3×3 mesh VASP's real part begins with the static tensor:

```
  frequency dependent      REAL DIELECTRIC FUNCTION (independent particle, no local field effects) density-density
     E(ev)        X           Y           Z
    0.000000    8.033184    8.050427    6.491422
```

On the 6×4×4 mesh VASP's real part begins with the static tensor:

```
  frequency dependent      REAL DIELECTRIC FUNCTION (independent particle, no local field effects) density-density
     E(ev)        X           Y           Z
    0.000000    8.042649    8.049051    6.491181
```

| Mesh | Distinct points | Bands | Complete to (eV) | Least direct gap (eV) | ε₁(0) along x | Along y | Along z | Mean |
| --- | --- | --- | --- | --- | --- | --- | --- | --- |
| 4×3×3 | 18 | 320 | 22.58 | 1.624 | 8.031 | 8.048 | 6.490 | 7.523 |
| 6×4×4 | 48 | 320 | 22.55 | 1.604 | 8.040 | 8.047 | 6.490 | 7.525 |

A run is complete up to its top band's lowest level, measured from the valence top. VASP rounds the number of bands up to suit its processors, so two meshes can have unlike numbers. The finer mesh is the one used from here on. As a check, the static limit was also summed directly from the dipoles at the mesh's points, as ε = 1 + (8π e²/V) Σ w r²/ΔE, where r² is the squared dipole as a mean over x, y and z, with e² = 14.400 eV Å, V = 792.03 Å³ and w each point's weight with its spins. That gives 7.525, against 7.528 from VASP. Up to 20 eV, where both runs are complete, this sum is 7.478 on the coarser mesh and 7.480 on the finer. The table shows how this sum and the oscillator strengths build up with the transitions' energy.

| Up to (eV) | ε₁(0) so far | Electrons' worth of strength |
| --- | --- | --- |
| 2 | 1.321 | 0.61 |
| 3 | 2.203 | 3.83 |
| 4 | 3.224 | 11.15 |
| 5 | 4.372 | 24.54 |
| 6 | 5.328 | 40.95 |
| 7 | 5.980 | 56.67 |
| 8 | 6.427 | 71.02 |
| 9 | 6.775 | 85.39 |
| 10 | 7.006 | 97.27 |
| 12 | 7.263 | 114.71 |
| 14 | 7.372 | 125.12 |
| 16 | 7.426 | 132.06 |
| 18 | 7.459 | 137.44 |
| 20 | 7.480 | 141.82 |
| 22 | 7.496 | 145.89 |
| 24 | 7.504 | 148.17 |
| 26 | 7.507 | 149.31 |
| 28 | 7.508 | 149.91 |
| 30 | 7.510 | 150.45 |
| all | 7.525 | 162.64 |

A complete set of bands would give about the cell's 188 electrons, so 25 are missing, all in transitions above 22.55 eV. One electron's strength at the energy ΔE adds (4π e² ħ²/mV)/ΔE² = 1.74 eV²/ΔE² to the static permittivity. So the permittivity here is too low, by at most 25 × 1.74/22.55² = 0.09, and by less as far as those transitions lie higher.

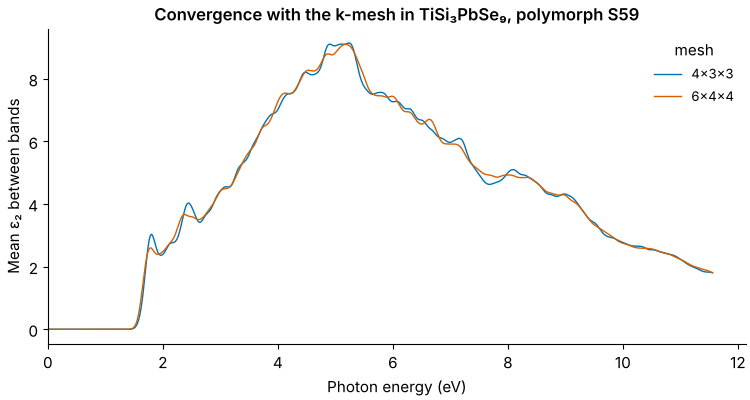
The mean ε₂ of transitions between bands on each k-mesh, as calculated, with no shift and no further smoothing.

#### The gap

The band edges were sought on the finer mesh and in a further run at the held density, at Γ and at the band edges' own points. These are VASP's levels in eV round the gap, where the edges and the least direct gap lie.

```
 k-point     2 :       0.0000    0.5000   -0.5000
  band No.  band energies     occupation
     93       1.5418      2.00000
     94       1.7674      2.00000
     95       3.4016      0.00000
     96       3.4460      0.00000
 k-point     3 :       0.5000   -0.5000    0.0000
  band No.  band energies     occupation
     93       1.4740      2.00000
     94       1.5959      2.00000
     95       3.1584      0.00000
     96       3.3376      0.00000
```

So r²SCAN+rVV10 has the valence top at (0, 0.5, -0.5) and the conduction bottom at (0.5, -0.5, 0), and its gap is 3.1584 − 1.7674 = 1.391 eV. The least direct gap is 1.562 eV, at (0.5, -0.5, 0).

A semilocal functional tends to make gaps too narrow, so the levels were calculated again in the hybrid HSE06. A gap needs fewer k-points than a spectrum does. It was run at 500 eV on a 3×2×2 mesh, with the band edges' own points added at no weight where the mesh lacks them. r²SCAN was run first with the same settings and no rVV10, to give the starting orbitals and a gap to compare with.

```
 k-point     7 :       0.0000    0.5000    0.5000
  band No.  band energies     occupation
     93       1.5568      2.00000
     94       1.7790      2.00000
     95       3.4208      0.00000
     96       3.4633      0.00000
 k-point     9 :       0.5000   -0.5000    0.0000
  band No.  band energies     occupation
     93       1.4858      2.00000
     94       1.6028      2.00000
     95       3.1779      0.00000
     96       3.3561      0.00000
```

Its gap is 3.1779 − 1.7790 = 1.399 eV, and its least direct gap among these few points 1.575 eV. The hybrid then took these settings and cycles.

```
ENCUT = 500
NBANDS = 120
GGA = PE
LHFCALC = True
HFSCREEN = 0.20787
PRECFOCK = Fast
```

```
       N       E                     dE             d eps       ncg     rms          rms(c)
DAV:   1    -0.167357334797E+03   -0.16736E+03   -0.86007E+00  3672   0.256E+01    0.293E+00
DAV:   2    -0.167230414238E+03    0.12692E+00   -0.40012E-01  3960   0.580E+00    0.215E+00
DAV:   3    -0.167189968273E+03    0.40446E-01   -0.16442E-01  3752   0.336E+00    0.163E+00
DAV:   4    -0.167165701943E+03    0.24266E-01   -0.45524E-02  3736   0.173E+00    0.118E+00
DAV:   5    -0.167159509679E+03    0.61923E-02   -0.21883E-02  3784   0.108E+00    0.862E-01
DAV:   6    -0.167157808691E+03    0.17010E-02   -0.51911E-03  2872   0.561E-01    0.643E-01
DAV:   7    -0.167156725164E+03    0.10835E-02   -0.22363E-03  2576   0.413E-01    0.476E-01
DAV:   8    -0.167156424141E+03    0.30102E-03   -0.97174E-04  1624   0.248E-01    0.354E-01
DAV:   9    -0.167156213532E+03    0.21061E-03   -0.38586E-04  1296   0.239E-01
   1 F= -.16715621E+03 E0= -.16715621E+03  d E =-.685481E-58
```

These are its levels at every point that was run.

```
 k-point     1 :       0.0000    0.0000    0.0000
  band No.  band energies     occupation
     93       1.1992      2.00000
     94       1.4977      2.00000
     95       3.7568      0.00000
     96       3.7931      0.00000
 k-point     2 :       0.3333    0.0000    0.0000
  band No.  band energies     occupation
     93       1.1706      2.00000
     94       1.3762      2.00000
     95       3.5989      0.00000
     96       3.7401      0.00000
 k-point     3 :       0.0000    0.5000    0.0000
  band No.  band energies     occupation
     93       1.3074      2.00000
     94       1.5322      2.00000
     95       3.7737      0.00000
     96       3.8869      0.00000
 k-point     4 :       0.3333    0.5000    0.0000
  band No.  band energies     occupation
     93       1.1407      2.00000
     94       1.2826      2.00000
     95       3.6165      0.00000
     96       3.7635      0.00000
 k-point     5 :       0.0000    0.0000    0.5000
  band No.  band energies     occupation
     93       1.1705      2.00000
     94       1.5016      2.00000
     95       3.7607      0.00000
     96       3.8170      0.00000
 k-point     6 :       0.3333    0.0000    0.5000
  band No.  band energies     occupation
     93       1.1727      2.00000
     94       1.3467      2.00000
     95       3.6003      0.00000
     96       3.7170      0.00000
 k-point     7 :       0.0000    0.5000    0.5000
  band No.  band energies     occupation
     93       1.2946      2.00000
     94       1.5332      2.00000
     95       3.7846      0.00000
     96       3.8921      0.00000
 k-point     8 :       0.3333    0.5000    0.5000
  band No.  band energies     occupation
     93       1.1913      2.00000
     94       1.2696      2.00000
     95       3.6233      0.00000
     96       3.7485      0.00000
 k-point     9 :       0.5000   -0.5000    0.0000
  band No.  band energies     occupation
     93       1.1887      2.00000
     94       1.3031      2.00000
     95       3.5453      0.00000
     96       3.7259      0.00000
```

The valence top lies at (0, 0.5, 0.5) and the conduction bottom at (0.5, -0.5, 0), so the gap is 3.5453 − 1.5332 = 2.012 eV. Among these points the least direct gap is 2.223 eV, at (0.333, 0, 0). At the same settings the hybrid thus changes the gap by +0.613 eV. Those settings, with no rVV10, a lower cutoff and fewer points, take the gap from r²SCAN+rVV10's 1.391 to 1.399 eV, which no error bar here covers. Against the gap of the spectrum's own bands, HSE06's lies 2.0121 − 1.3910 = 0.6211 eV higher. Moving all their empty levels up by that puts their least direct gap at 1.562 + 0.621 = 2.18 eV.

For an error bar both were run again on a 2×2×1 mesh. First r²SCAN, then HSE06:

```
 k-point     5 :       0.0000    0.5000   -0.5000
  band No.  band energies     occupation
     93       1.5574      2.00000
     94       1.7820      2.00000
     95       3.4131      0.00000
     96       3.4609      0.00000
 k-point     4 :       0.5000    0.5000    0.0000
  band No.  band energies     occupation
     93       1.4871      2.00000
     94       1.6048      2.00000
     95       3.1751      0.00000
     96       3.3504      0.00000
```

```
 k-point     5 :       0.0000    0.5000   -0.5000
  band No.  band energies     occupation
     93       1.2972      2.00000
     94       1.5300      2.00000
     95       3.7806      0.00000
     96       3.8891      0.00000
 k-point     4 :       0.5000    0.5000    0.0000
  band No.  band energies     occupation
     93       1.1859      2.00000
     94       1.3004      2.00000
     95       3.5490      0.00000
     96       3.7195      0.00000
```

Here the gaps are 3.1751 − 1.7820 = 1.393 eV and 3.5490 − 1.5300 = 2.019 eV, so the hybrid's change is +0.626 eV. HSE06's gaps on the two meshes differ by |2.0121 − 2.0190| = 0.0069 eV.

Heavy atoms' orbitals make up part of the band edges, so r²SCAN was also run with spinors and spin–orbit coupling, self-consistently on a 2×2×1 mesh with the band edges' own points added. Without the coupling it gave edges that are already printed above. These are the edges with it, where each level holds one electron.

```
 k-point     5 :       0.0000    0.5000   -0.5000
  band No.  band energies     occupation
    185       1.5654      1.00000
    186       1.5654      1.00000
    187       1.7842      1.00000
    188       1.7842      1.00000
    189       3.3902      0.00000
    190       3.3902      0.00000
    191       3.4390      0.00000
    192       3.4390      0.00000
 k-point     4 :       0.5000    0.5000    0.0000
  band No.  band energies     occupation
    185       1.4999      1.00000
    186       1.5000      1.00000
    187       1.6124      1.00000
    188       1.6124      1.00000
    189       3.1571      0.00000
    190       3.1571      0.00000
    191       3.3350      0.00000
    192       3.3350      0.00000
```

The gap goes from 3.1751 − 1.7820 = 1.393 eV to 3.1571 − 1.7842 = 1.373 eV, a change of -0.020 eV. Added to HSE06's gap, that gives 1.99 eV. The spectrum below leaves the coupling out.

#### Which transitions are allowed

A transition's oscillator strength along an axis is f = ΔE |r|² / (ħ²/2m), with r the dipole between its two states, read from VASP's file WAVEDER. It is added up over degenerate levels, for one spin. ħ²/2m is 3.810 eV Å². Here and below, physical constants are CODATA's. V1 is the highest filled band and C1 the lowest empty one. Here a transition counts as allowed if f reaches 0.05 along some axis, as forbidden if it stays under 0.001, and as weak in between. These are the lowest at the points of the further run, among those from at most the 11 highest filled bands to at most the 7 lowest empty ones, with r²SCAN+rVV10's own energies.

At (0.417, -0.375, 0.375):

| ΔE (eV) | From | To | r² along x, y, z (Å²) | f along x | f along y | f along z | Kind |
| --- | --- | --- | --- | --- | --- | --- | --- |
| 1.604 | V1 (Se p 92%) | C1 (Ti d 88%) | 0.0662, 0.0240, 0.0201 | 0.0278 | 0.0101 | 0.0084 | weak |
| 1.752 | V1 (Se p 92%) | C2 (Ti d 84% and Se p 12%) | 0.1245, 0.0141, 0.0033 | 0.0573 | 0.0065 | 0.0015 | allowed |
| 1.767 | V2 (Se p 92%) | C1 (Ti d 88%) | 0.4539, 0.0003, 0.0024 | 0.2105 | 0.0001 | 0.0011 | allowed |
| 1.835 | V3 (Se p 76% and Pb s 13%) | C1 (Ti d 88%) | 0.0565, 0.1325, 0.0312 | 0.0272 | 0.0638 | 0.0150 | allowed |
| 1.916 | V2 (Se p 92%) | C2 (Ti d 84% and Se p 12%) | 0.3352, 0.0155, 0.0192 | 0.1686 | 0.0078 | 0.0096 | allowed |
| 1.950 | V4 (Se p 88%) | C1 (Ti d 88%) | 0.3551, 0.0341, 0.0357 | 0.1817 | 0.0175 | 0.0183 | allowed |
| 1.983 | V3 (Se p 76% and Pb s 13%) | C2 (Ti d 84% and Se p 12%) | 0.0498, 0.0304, 0.0112 | 0.0260 | 0.0158 | 0.0059 | weak |
| 2.017 | V1 (Se p 92%) | C3 (Ti d 80% and Se p 13%) | 0.0287, 0.0728, 0.0392 | 0.0152 | 0.0385 | 0.0208 | weak |
| 2.021 | V5 (Se p 87%) | C1 (Ti d 88%) | 0.2804, 0.0059, 0.0120 | 0.1487 | 0.0031 | 0.0063 | allowed |
| 2.098 | V4 (Se p 88%) | C2 (Ti d 84% and Se p 12%) | 0.2267, 0.0016, 0.0388 | 0.1249 | 0.0009 | 0.0214 | allowed |
| 2.116 | V6 (Se p 87%) | C1 (Ti d 88%) | 0.1402, 0.0441, 0.0250 | 0.0779 | 0.0245 | 0.0139 | allowed |
| 2.169 | V5 (Se p 87%) | C2 (Ti d 84% and Se p 12%) | 0.1357, 0.3351, 0.0699 | 0.0773 | 0.1908 | 0.0398 | allowed |

At (0, 0.5, -0.5):

| ΔE (eV) | From | To | r² along x, y, z (Å²) | f along x | f along y | f along z | Kind |
| --- | --- | --- | --- | --- | --- | --- | --- |
| 1.634 | V1 (Se p 74% and Ti d 19%) | C1 (Ti d 82% and Se p 13%) | 1.4068, 0.0080, 0.0431 | 0.6034 | 0.0034 | 0.0185 | allowed |
| 1.679 | V1 (Se p 74% and Ti d 19%) | C2 (Ti d 86%) | 0.0863, 0.2892, 0.0016 | 0.0380 | 0.1274 | 0.0007 | allowed |
| 1.803 | V1 (Se p 74% and Ti d 19%) | C3 (Ti d 80% and Se p 14%) | 0.0895, 0.0030, 0.0003 | 0.0424 | 0.0014 | 0.0001 | weak |
| 1.860 | V2 (Se p 86%) | C1 (Ti d 82% and Se p 13%) | 0.0005, 0.0193, 0.0022 | 0.0003 | 0.0094 | 0.0011 | weak |
| 1.904 | V2 (Se p 86%) | C2 (Ti d 86%) | 0.0066, 0.0100, 0.0215 | 0.0033 | 0.0050 | 0.0108 | weak |
| 2.009 | V3 (Se p 86%) | C1 (Ti d 82% and Se p 13%) | 0.0091, 0.1887, 0.0529 | 0.0048 | 0.0995 | 0.0279 | allowed |
| 2.029 | V2 (Se p 86%) | C3 (Ti d 80% and Se p 14%) | 0.0404, 0.0026, 0.0553 | 0.0215 | 0.0014 | 0.0294 | weak |
| 2.053 | V3 (Se p 86%) | C2 (Ti d 86%) | 0.0040, 0.0795, 0.0054 | 0.0021 | 0.0429 | 0.0029 | weak |
| 2.084 | V1 (Se p 74% and Ti d 19%) | C4 (Ti d 85% and Se p 10%) | 0.0749, 0.0385, 0.0103 | 0.0410 | 0.0211 | 0.0056 | weak |
| 2.100 | V4 (Se p 87%) | C1 (Ti d 82% and Se p 13%) | 0.0006, 0.0000, 0.0730 | 0.0004 | 0.0000 | 0.0403 | weak |
| 2.144 | V4 (Se p 87%) | C2 (Ti d 86%) | 0.0307, 0.1742, 0.0786 | 0.0173 | 0.0981 | 0.0442 | allowed |
| 2.154 | V1 (Se p 74% and Ti d 19%) | C5 (Ti d 85%) | 0.0037, 0.1073, 0.0002 | 0.0021 | 0.0607 | 0.0001 | allowed |

At (0.5, -0.5, 0):

| ΔE (eV) | From | To | r² along x, y, z (Å²) | f along x | f along y | f along z | Kind |
| --- | --- | --- | --- | --- | --- | --- | --- |
| 1.562 | V1 (Se p 91%) | C1 (Ti d 88%) | 0.1699, 0.0001, 0.0064 | 0.0697 | 0.0001 | 0.0026 | allowed |
| 1.684 | V2 (Se p 90%) | C1 (Ti d 88%) | 0.6482, 0.0006, 0.0204 | 0.2866 | 0.0003 | 0.0090 | allowed |
| 1.742 | V1 (Se p 91%) | C2 (Ti d 85% and Se p 11%) | 0.1601, 0.0026, 0.0039 | 0.0732 | 0.0012 | 0.0018 | allowed |
| 1.857 | V3 (Se p 78% and Pb s 11%) | C1 (Ti d 88%) | 0.1269, 0.0394, 0.0230 | 0.0618 | 0.0192 | 0.0112 | allowed |
| 1.864 | V2 (Se p 90%) | C2 (Ti d 85% and Se p 11%) | 0.2139, 0.0019, 0.0014 | 0.1046 | 0.0009 | 0.0007 | allowed |
| 1.913 | V4 (Se p 91%) | C1 (Ti d 88%) | 0.8431, 0.0429, 0.0076 | 0.4234 | 0.0216 | 0.0038 | allowed |
| 1.961 | V5 (Se p 85%) | C1 (Ti d 88%) | 0.0479, 0.0495, 0.0158 | 0.0246 | 0.0255 | 0.0082 | weak |
| 2.026 | V1 (Se p 91%) | C3 (Ti d 79% and Se p 14%) | 0.0028, 0.0190, 0.0088 | 0.0015 | 0.0101 | 0.0047 | weak |
| 2.036 | V3 (Se p 78% and Pb s 11%) | C2 (Ti d 85% and Se p 11%) | 0.0795, 0.0011, 0.0000 | 0.0425 | 0.0006 | 0.0000 | weak |
| 2.093 | V4 (Se p 91%) | C2 (Ti d 85% and Se p 11%) | 0.2439, 0.1881, 0.0920 | 0.1340 | 0.1033 | 0.0505 | allowed |
| 2.116 | V6 (Se p 92%) | C1 (Ti d 88%) | 0.0120, 0.0224, 0.1058 | 0.0066 | 0.0125 | 0.0588 | allowed |
| 2.140 | V5 (Se p 85%) | C2 (Ti d 85% and Se p 11%) | 0.0637, 0.1269, 0.0926 | 0.0358 | 0.0713 | 0.0520 | allowed |

At Γ:

| ΔE (eV) | From | To | r² along x, y, z (Å²) | f along x | f along y | f along z | Kind |
| --- | --- | --- | --- | --- | --- | --- | --- |
| 1.625 | V1 (Se p 76% and Ti d 18%) | C1 (Ti d 83%) | 0.4023, 0.1997, 0.0103 | 0.1716 | 0.0852 | 0.0044 | allowed |
| 1.671 | V1 (Se p 76% and Ti d 18%) | C2 (Ti d 80% and Se p 14%) | 0.3614, 0.1807, 0.0568 | 0.1585 | 0.0793 | 0.0249 | allowed |
| 1.772 | V1 (Se p 76% and Ti d 18%) | C3 (Ti d 85% and Se p 10%) | 0.2523, 0.0629, 0.0246 | 0.1173 | 0.0292 | 0.0114 | allowed |
| 1.899 | V2 (Se p 84%) | C1 (Ti d 83%) | 0.0054, 0.3057, 0.0317 | 0.0027 | 0.1524 | 0.0158 | allowed |
| 1.933 | V3 (Se p 84%) | C1 (Ti d 83%) | 0.0650, 0.0096, 0.0001 | 0.0330 | 0.0049 | 0.0000 | weak |
| 1.946 | V2 (Se p 84%) | C2 (Ti d 80% and Se p 14%) | 0.0341, 0.0010, 0.0024 | 0.0174 | 0.0005 | 0.0012 | weak |
| 1.980 | V3 (Se p 84%) | C2 (Ti d 80% and Se p 14%) | 0.0063, 0.0002, 0.0709 | 0.0033 | 0.0001 | 0.0368 | weak |
| 2.036 | V1 (Se p 76% and Ti d 18%) | C4 (Ti d 82%) | 0.0174, 0.0217, 0.0185 | 0.0093 | 0.0116 | 0.0099 | weak |
| 2.046 | V2 (Se p 84%) | C3 (Ti d 85% and Se p 10%) | 0.1126, 0.0000, 0.0036 | 0.0604 | 0.0000 | 0.0019 | allowed |
| 2.080 | V3 (Se p 84%) | C3 (Ti d 85% and Se p 10%) | 0.1202, 0.0957, 0.0497 | 0.0656 | 0.0522 | 0.0271 | allowed |
| 2.093 | V4 (Se p 87%) | C1 (Ti d 83%) | 0.0298, 0.0358, 0.0172 | 0.0164 | 0.0197 | 0.0095 | weak |
| 2.140 | V4 (Se p 87%) | C2 (Ti d 80% and Se p 14%) | 0.0329, 0.0024, 0.0657 | 0.0185 | 0.0013 | 0.0369 | weak |

The lowest transition, at (0.5, -0.5, 0), goes from Se p 91% to Ti d 88%. It is allowed, with f = 0.070 along x.

#### The spectrum

These are rows of VASP's imaginary part, every 0.1 eV and then every 0.5, on the 6×4×4 mesh, from just under the gap, before any shift.

```
  frequency dependent IMAGINARY DIELECTRIC FUNCTION (independent particle, no local field effects) density-density
     E(ev)      X         Y         Z
    1.300000    0.000014    0.000003    0.000001
    1.400000    0.003432    0.000912    0.000250
    1.500000    0.155996    0.044720    0.008147
    1.600000    1.635137    0.442521    0.066109
    1.700000    4.828700    1.233680    0.214117
    1.800000    5.492089    1.855781    0.362875
    1.900000    3.945223    2.653003    0.597092
    2.000000    3.164928    3.270401    1.014158
    2.100000    2.960762    3.601407    1.578155
    2.200000    3.241499    3.822879    1.820054
    2.300000    4.782753    3.832341    1.771333
    2.400000    5.081621    4.114650    1.816146
    2.500000    4.105425    4.703362    1.960506
    2.600000    3.751889    4.724546    2.035842
    2.700000    3.783337    4.844930    2.095971
    2.800000    4.394006    4.776792    2.284277
    2.900000    5.098020    4.710063    2.475094
    3.000000    5.530544    4.812838    2.866193
    3.100000    5.557055    4.709780    3.194197
    3.200000    5.714177    4.785520    3.378923
    3.300000    5.969942    5.261075    3.726452
    3.400000    6.039666    6.035876    3.998461
    3.500000    6.270620    6.742247    4.038606
    3.600000    6.770536    6.764523    4.218817
    3.700000    7.338586    7.005020    4.669823
    3.800000    7.627832    6.830448    5.133591
    3.900000    7.949930    6.891114    5.605569
    4.000000    8.595718    7.198435    6.044043
    4.100000    8.706556    7.527233    6.337332
    4.200000    8.562552    7.668044    6.312457
    4.300000    8.475911    7.754311    6.691957
    4.400000    8.590058    8.116117    7.221175
    4.500000    8.886220    8.462463    7.435822
    4.600000    8.458073    8.845643    7.432472
    4.700000    8.124085    9.561830    7.366781
    4.800000    8.041727   10.499454    7.491809
    4.900000    7.706280   11.080078    7.565344
    5.000000    7.593570   11.171764    7.768915
    5.100000    7.892348   11.373569    7.815863
    5.200000    8.251455   11.540673    7.486275
    5.300000    8.160330   11.253525    7.380864
    5.400000    7.506511   10.778616    7.320230
    5.500000    7.062958   10.140936    6.987298
    5.600000    6.800440    9.282567    6.742548
    5.700000    6.533029    8.941056    6.981848
    5.800000    6.224274    8.887567    7.284218
    5.900000    6.198676    8.899691    7.132098
    6.000000    6.491937    8.934665    6.903106
    6.100000    6.283283    8.518326    6.825575
    6.200000    6.304367    7.783786    6.754691
    6.300000    6.518305    7.741711    6.498788
    6.400000    6.359563    7.710293    6.050529
    6.500000    6.248677    7.433731    5.981907
    6.600000    6.257014    7.683913    6.088815
    6.700000    6.171523    7.460484    6.135424
    6.800000    5.627417    6.648057    6.149416
    6.900000    5.268911    6.449896    6.100992
    7.000000    5.280056    6.455468    6.071486
    7.100000    5.368492    6.099214    6.223880
    7.200000    5.344460    5.838442    6.073086
    7.300000    5.018528    5.546536    5.756113
    7.400000    4.765016    5.413110    5.493241
    7.500000    4.843056    5.286514    5.137337
    7.600000    4.857199    5.108452    4.934957
    7.700000    4.875192    4.932053    4.941223
    7.800000    4.794139    4.741301    5.025097
    7.900000    4.886246    4.764008    5.069815
    8.000000    5.100614    4.601932    5.101485
    8.100000    5.104441    4.261865    5.352148
    8.200000    4.813557    4.137731    5.560853
    8.300000    4.648012    4.217167    5.666807
    8.400000    4.514638    4.231171    5.734817
    8.500000    4.358740    3.998306    5.673642
    8.600000    4.151235    3.806796    5.561909
    8.700000    3.971991    3.709997    5.438450
    8.800000    3.901185    3.707160    5.372086
    8.900000    3.928345    3.556499    5.383219
    9.000000    4.040699    3.387897    5.426697
    9.100000    3.923020    3.248619    5.205616
    9.200000    3.945904    3.275483    4.792229
    9.300000    3.802555    3.200744    4.353672
    9.400000    3.533942    3.037361    4.037386
    9.500000    3.386219    2.852643    3.796533
    9.600000    3.326649    2.677891    3.662782
    9.700000    3.129895    2.568236    3.571447
    9.800000    2.927744    2.469943    3.533900
    9.900000    2.807784    2.333314    3.376132
   10.000000    2.733590    2.280051    3.220816
   10.100000    2.712748    2.273223    3.084333
   10.200000    2.679651    2.196345    2.978903
   10.300000    2.686865    2.144216    2.956217
   10.400000    2.699083    2.085869    2.981197
   10.500000    2.703336    2.050478    2.946201
   10.600000    2.654727    2.007500    2.874588
   10.700000    2.582052    1.918995    2.855431
   10.800000    2.543593    1.869520    2.790398
   10.900000    2.460820    1.841722    2.645716
   11.000000    2.402504    1.823549    2.474131
   11.100000    2.336303    1.728861    2.336311
   11.200000    2.240579    1.646900    2.214773
   11.300000    2.179111    1.627739    2.097822
   11.400000    2.142428    1.593526    2.001640
   11.500000    2.095997    1.532574    1.942145
   12.000000    1.711397    1.328786    1.611950
   12.500000    1.442094    1.127846    1.334290
   13.000000    1.106626    0.946038    1.088426
   13.500000    0.933163    0.808499    1.001803
   14.000000    0.771373    0.763378    0.834583
   14.500000    0.699502    0.663392    0.741248
   15.000000    0.635518    0.589353    0.646635
   15.500000    0.571129    0.555037    0.578941
   16.000000    0.508708    0.517394    0.517811
   16.500000    0.471730    0.516606    0.478717
   17.000000    0.409252    0.445352    0.426104
   17.500000    0.376055    0.394303    0.387574
   18.000000    0.344496    0.350430    0.356879
   18.500000    0.330598    0.346164    0.338102
   19.000000    0.302712    0.303606    0.310252
   19.500000    0.315078    0.317443    0.312598
   20.000000    0.273141    0.277512    0.282865
   20.500000    0.281264    0.269484    0.280232
   21.000000    0.281307    0.265247    0.270834
   21.500000    0.235309    0.237481    0.237476
   22.000000    0.202603    0.195591    0.200900
   22.500000    0.171382    0.166090    0.168680
```

Every transition under 30 eV was moved up by the 0.621 eV that brings the gap to HSE06's, with its dipole kept, and ε₁ was found again. That takes the mean static permittivity from 7.53 to 6.72, with principal values from 5.89 to 7.43.

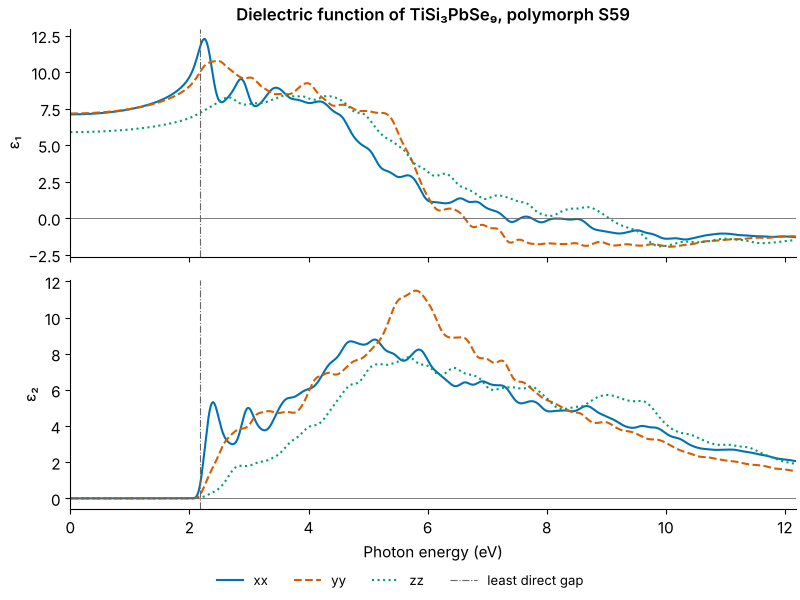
The real (top) and imaginary (bottom) diagonal parts of the dielectric tensor from independent transitions in r²SCAN+rVV10, moved up by 0.62 eV to HSE06's gap, smoothed by 0.05 eV.

The table gives the tensor that results, in the axes above, each value as a mean over 0.02 eV. The complex index is n + ik = √ε, the absorption coefficient is α = 4πk/λ, and the reflectance face on is |(√ε − 1)/(√ε + 1)|². In the table n, k and α are those of the mean of the tensor's diagonal, and R is the mean over its three principal polarisations.

| Energy (eV) | ε₁ xx | ε₁ yy | ε₁ zz | ε₁ xy | ε₁ xz | ε₁ yz | ε₂ xx | ε₂ yy | ε₂ zz | ε₂ xy | ε₂ xz | ε₂ yz | n | k | α (1/µm) | R (%) |
| --- | --- | --- | --- | --- | --- | --- | --- | --- | --- | --- | --- | --- | --- | --- | --- | --- |
| 0.0 | 7.11 | 7.17 | 5.89 | 0.28 | 0.00 | -0.08 | 0.00 | 0.00 | 0.00 | 0.00 | 0.00 | 0.00 | 2.593 | 0.000 | 0.00 | 19.6 |
| 0.5 | 7.19 | 7.24 | 5.94 | 0.29 | 0.00 | -0.08 | 0.00 | 0.00 | 0.00 | 0.00 | 0.00 | 0.00 | 2.605 | 0.000 | 0.00 | 19.8 |
| 1.0 | 7.46 | 7.47 | 6.07 | 0.29 | 0.00 | -0.09 | 0.00 | 0.00 | 0.00 | 0.00 | 0.00 | 0.00 | 2.646 | 0.000 | 0.00 | 20.3 |
| 1.2 | 7.64 | 7.62 | 6.16 | 0.29 | 0.00 | -0.09 | 0.00 | 0.00 | 0.00 | 0.00 | 0.00 | 0.00 | 2.673 | 0.000 | 0.00 | 20.7 |
| 1.3 | 7.75 | 7.72 | 6.21 | 0.29 | 0.00 | -0.10 | 0.00 | 0.00 | 0.00 | 0.00 | 0.00 | 0.00 | 2.689 | 0.000 | 0.00 | 20.9 |
| 1.4 | 7.89 | 7.82 | 6.27 | 0.29 | 0.00 | -0.10 | 0.00 | 0.00 | 0.00 | 0.00 | 0.00 | 0.00 | 2.707 | 0.000 | 0.00 | 21.1 |
| 1.5 | 8.04 | 7.95 | 6.34 | 0.29 | 0.00 | -0.10 | 0.00 | 0.00 | 0.00 | 0.00 | 0.00 | 0.00 | 2.728 | 0.000 | 0.00 | 21.4 |
| 1.6 | 8.23 | 8.09 | 6.42 | 0.28 | 0.00 | -0.11 | 0.00 | 0.00 | 0.00 | 0.00 | 0.00 | 0.00 | 2.753 | 0.000 | 0.00 | 21.7 |
| 1.7 | 8.45 | 8.26 | 6.50 | 0.28 | 0.00 | -0.11 | 0.00 | 0.00 | 0.00 | 0.00 | 0.00 | 0.00 | 2.781 | 0.000 | 0.00 | 22.1 |
| 1.8 | 8.73 | 8.45 | 6.60 | 0.27 | 0.00 | -0.12 | 0.00 | 0.00 | 0.00 | 0.00 | 0.00 | 0.00 | 2.816 | 0.000 | 0.00 | 22.5 |
| 1.9 | 9.09 | 8.70 | 6.72 | 0.25 | 0.00 | -0.13 | 0.00 | 0.00 | 0.00 | 0.00 | 0.00 | 0.00 | 2.858 | 0.000 | 0.00 | 23.1 |
| 2.0 | 9.62 | 9.01 | 6.85 | 0.21 | 0.00 | -0.14 | 0.00 | 0.00 | 0.00 | 0.00 | 0.00 | 0.00 | 2.914 | 0.000 | 0.00 | 23.8 |
| 2.1 | 10.54 | 9.47 | 7.03 | 0.10 | 0.00 | -0.15 | 0.00 | 0.00 | 0.00 | 0.00 | 0.00 | 0.00 | 3.003 | 0.000 | 0.00 | 24.8 |
| 2.2 | 12.15 | 10.17 | 7.26 | -0.06 | -0.03 | -0.18 | 1.11 | 0.31 | 0.05 | -0.28 | -0.03 | 0.01 | 3.141 | 0.077 | 1.73 | 26.4 |
| 2.3 | 12.34 | 10.64 | 7.51 | 0.29 | 0.12 | -0.22 | 4.20 | 1.07 | 0.18 | -0.59 | -0.14 | -0.05 | 3.201 | 0.284 | 6.61 | 27.6 |
| 2.4 | 9.47 | 10.72 | 7.72 | 0.45 | 0.25 | -0.12 | 5.71 | 1.75 | 0.33 | -0.44 | 0.16 | -0.05 | 3.079 | 0.422 | 10.26 | 27.2 |
| 2.5 | 7.80 | 10.82 | 7.99 | 0.66 | -0.07 | -0.22 | 4.25 | 2.45 | 0.54 | -0.47 | 0.27 | 0.08 | 3.006 | 0.402 | 10.18 | 26.2 |
| 2.6 | 8.06 | 10.45 | 8.25 | 0.64 | -0.20 | -0.38 | 3.24 | 3.20 | 0.91 | -0.35 | 0.04 | 0.00 | 3.014 | 0.406 | 10.71 | 26.0 |
| 2.7 | 8.50 | 10.14 | 8.28 | 0.90 | -0.08 | -0.42 | 2.99 | 3.50 | 1.46 | -0.54 | -0.15 | -0.14 | 3.027 | 0.438 | 11.98 | 26.2 |
| 2.8 | 9.29 | 9.79 | 7.97 | 1.30 | 0.16 | -0.42 | 3.05 | 3.80 | 1.81 | -0.18 | -0.14 | -0.28 | 3.040 | 0.475 | 13.47 | 26.4 |
| 2.9 | 9.70 | 9.54 | 7.76 | 1.22 | 0.26 | -0.35 | 4.43 | 3.86 | 1.80 | 0.25 | 0.13 | -0.41 | 3.050 | 0.551 | 16.21 | 26.8 |
| 3.0 | 8.21 | 9.65 | 7.80 | 0.99 | 0.06 | -0.24 | 5.24 | 3.97 | 1.78 | 0.55 | 0.28 | -0.55 | 2.989 | 0.613 | 18.64 | 26.6 |
| 3.1 | 7.56 | 9.52 | 7.88 | 0.62 | -0.02 | -0.02 | 4.27 | 4.61 | 1.93 | 0.56 | 0.24 | -0.54 | 2.949 | 0.611 | 19.19 | 26.2 |
| 3.2 | 7.87 | 9.02 | 7.86 | 0.49 | -0.16 | 0.01 | 3.81 | 4.74 | 2.04 | 0.35 | 0.29 | -0.48 | 2.934 | 0.601 | 19.49 | 26.0 |
| 3.3 | 8.43 | 8.79 | 7.97 | 0.54 | -0.27 | 0.14 | 3.73 | 4.84 | 2.07 | 0.26 | 0.07 | -0.53 | 2.959 | 0.599 | 20.03 | 26.2 |
| 3.4 | 8.94 | 8.51 | 8.12 | 0.55 | -0.05 | 0.27 | 4.23 | 4.80 | 2.25 | 0.17 | 0.02 | -0.39 | 2.986 | 0.630 | 21.69 | 26.7 |
| 3.5 | 8.92 | 8.50 | 8.27 | 0.73 | -0.13 | 0.25 | 4.97 | 4.68 | 2.41 | 0.16 | 0.27 | -0.29 | 3.002 | 0.670 | 23.75 | 27.2 |
| 3.6 | 8.56 | 8.51 | 8.44 | 0.78 | -0.40 | 0.27 | 5.49 | 4.81 | 2.78 | 0.36 | 0.14 | -0.31 | 3.005 | 0.725 | 26.45 | 27.5 |
| 3.7 | 8.15 | 8.47 | 8.38 | 0.66 | -0.35 | 0.39 | 5.56 | 4.75 | 3.15 | 0.39 | -0.09 | -0.26 | 2.983 | 0.752 | 28.21 | 27.4 |
| 3.8 | 8.13 | 8.79 | 8.32 | 0.70 | -0.28 | 0.44 | 5.66 | 4.74 | 3.33 | 0.41 | -0.14 | -0.10 | 2.999 | 0.763 | 29.38 | 27.6 |
| 3.9 | 8.02 | 9.16 | 8.38 | 0.63 | -0.22 | 0.40 | 5.92 | 5.15 | 3.64 | 0.49 | -0.19 | 0.07 | 3.029 | 0.810 | 32.00 | 28.3 |
| 4.0 | 7.85 | 9.31 | 8.21 | 0.56 | -0.18 | 0.24 | 6.05 | 5.85 | 3.98 | 0.45 | -0.24 | 0.23 | 3.036 | 0.872 | 35.35 | 28.8 |
| 4.1 | 7.95 | 8.87 | 8.07 | 0.64 | -0.06 | 0.00 | 6.18 | 6.64 | 4.03 | 0.43 | -0.26 | 0.14 | 3.026 | 0.927 | 38.54 | 29.1 |
| 4.2 | 8.02 | 8.32 | 8.24 | 0.70 | 0.02 | -0.03 | 6.63 | 6.75 | 4.15 | 0.60 | -0.19 | -0.04 | 3.021 | 0.967 | 41.17 | 29.4 |
| 4.3 | 7.81 | 8.07 | 8.40 | 0.45 | 0.00 | 0.06 | 7.25 | 6.97 | 4.57 | 0.80 | -0.10 | -0.22 | 3.027 | 1.035 | 45.09 | 30.0 |
| 4.4 | 7.36 | 7.64 | 8.32 | 0.13 | -0.01 | 0.35 | 7.59 | 6.88 | 5.04 | 0.60 | -0.15 | -0.16 | 2.992 | 1.087 | 48.47 | 30.2 |
| 4.5 | 7.15 | 7.76 | 8.20 | 0.20 | 0.03 | 0.34 | 7.83 | 6.84 | 5.49 | 0.28 | -0.04 | 0.08 | 2.993 | 1.122 | 51.17 | 30.5 |
| 4.6 | 6.80 | 7.78 | 7.95 | 0.33 | -0.10 | 0.23 | 8.46 | 7.13 | 5.94 | 0.22 | -0.07 | 0.18 | 2.992 | 1.200 | 55.93 | 31.2 |
| 4.7 | 5.95 | 7.64 | 7.53 | 0.40 | -0.06 | 0.11 | 8.74 | 7.46 | 6.31 | 0.15 | -0.12 | 0.14 | 2.943 | 1.275 | 60.73 | 31.6 |
| 4.8 | 5.35 | 7.37 | 7.18 | 0.45 | -0.09 | 0.16 | 8.61 | 7.66 | 6.32 | 0.06 | -0.13 | 0.11 | 2.887 | 1.304 | 63.43 | 31.5 |
| 4.9 | 4.99 | 7.33 | 7.24 | 0.64 | -0.12 | 0.12 | 8.49 | 7.72 | 6.58 | -0.13 | -0.17 | 0.19 | 2.875 | 1.321 | 65.62 | 31.7 |
| 5.0 | 4.79 | 7.35 | 6.91 | 1.03 | -0.13 | 0.06 | 8.54 | 8.04 | 7.14 | -0.19 | -0.35 | 0.16 | 2.872 | 1.377 | 69.77 | 32.3 |
| 5.1 | 4.26 | 7.23 | 6.32 | 1.46 | 0.14 | 0.01 | 8.87 | 8.41 | 7.40 | -0.01 | -0.46 | 0.13 | 2.836 | 1.450 | 74.97 | 33.0 |
| 5.2 | 3.45 | 7.22 | 5.83 | 1.80 | 0.34 | 0.07 | 8.59 | 8.73 | 7.44 | 0.39 | -0.27 | 0.05 | 2.776 | 1.487 | 78.36 | 33.2 |
| 5.3 | 3.26 | 7.19 | 5.48 | 1.88 | 0.37 | 0.16 | 8.14 | 9.39 | 7.37 | 0.98 | -0.09 | 0.06 | 2.754 | 1.507 | 80.96 | 33.1 |
| 5.4 | 3.10 | 6.85 | 5.30 | 1.73 | 0.27 | 0.26 | 8.07 | 10.29 | 7.44 | 1.37 | 0.09 | 0.17 | 2.745 | 1.567 | 85.74 | 33.5 |
| 5.5 | 2.77 | 5.87 | 4.97 | 1.62 | 0.10 | 0.23 | 7.81 | 11.02 | 7.55 | 1.84 | 0.07 | 0.31 | 2.686 | 1.637 | 91.25 | 33.9 |
| 5.6 | 2.89 | 4.98 | 4.71 | 1.20 | 0.09 | 0.21 | 7.54 | 11.14 | 7.71 | 2.20 | -0.03 | 0.45 | 2.640 | 1.666 | 94.54 | 33.6 |
| 5.7 | 2.96 | 4.29 | 4.12 | 0.81 | 0.18 | 0.01 | 7.80 | 11.34 | 7.86 | 2.37 | -0.06 | 0.62 | 2.604 | 1.729 | 99.87 | 34.2 |
| 5.8 | 2.59 | 3.35 | 3.63 | 0.39 | 0.18 | -0.15 | 8.20 | 11.54 | 7.55 | 2.47 | 0.07 | 0.60 | 2.533 | 1.796 | 105.60 | 34.8 |
| 5.9 | 1.77 | 2.28 | 3.51 | 0.00 | 0.11 | -0.30 | 8.25 | 11.34 | 7.39 | 2.39 | -0.03 | 0.70 | 2.435 | 1.847 | 110.43 | 35.3 |
| 6.0 | 1.14 | 1.49 | 3.19 | -0.27 | 0.34 | -0.69 | 7.65 | 10.86 | 7.37 | 2.32 | 0.03 | 0.66 | 2.322 | 1.858 | 112.97 | 35.3 |
| 6.1 | 1.12 | 0.79 | 2.86 | -0.61 | 0.25 | -0.92 | 7.12 | 10.32 | 7.07 | 2.19 | 0.34 | 0.31 | 2.226 | 1.835 | 113.47 | 34.7 |
| 6.2 | 1.06 | 0.46 | 2.95 | -0.76 | -0.01 | -0.95 | 6.87 | 9.44 | 6.75 | 1.90 | 0.36 | -0.01 | 2.159 | 1.780 | 111.86 | 33.9 |
| 6.3 | 1.01 | 0.62 | 3.09 | -0.77 | -0.16 | -0.81 | 6.58 | 8.97 | 6.91 | 1.79 | 0.27 | -0.34 | 2.147 | 1.743 | 111.31 | 33.4 |
| 6.4 | 1.07 | 0.68 | 2.84 | -0.91 | -0.21 | -0.54 | 6.27 | 8.88 | 7.22 | 1.79 | 0.08 | -0.43 | 2.139 | 1.744 | 113.12 | 33.2 |
| 6.5 | 1.35 | 0.51 | 2.31 | -1.08 | -0.11 | -0.43 | 6.16 | 8.89 | 7.19 | 1.70 | 0.01 | -0.36 | 2.114 | 1.754 | 115.55 | 33.3 |
| 6.6 | 1.34 | 0.15 | 2.09 | -1.33 | -0.09 | -0.42 | 6.46 | 8.95 | 6.92 | 1.62 | 0.04 | -0.42 | 2.090 | 1.781 | 119.14 | 33.9 |
| 6.7 | 1.06 | -0.48 | 1.95 | -1.53 | -0.12 | -0.29 | 6.34 | 8.66 | 6.85 | 1.28 | 0.04 | -0.40 | 2.021 | 1.801 | 122.32 | 34.4 |
| 6.8 | 1.18 | -0.67 | 1.71 | -1.51 | -0.15 | -0.38 | 6.27 | 7.92 | 6.78 | 1.00 | -0.02 | -0.36 | 1.971 | 1.774 | 122.24 | 34.3 |
| 6.9 | 0.99 | -0.38 | 1.37 | -1.51 | -0.13 | -0.39 | 6.52 | 7.72 | 6.59 | 0.80 | -0.08 | -0.58 | 1.954 | 1.777 | 124.27 | 34.4 |
| 7.0 | 0.64 | -0.60 | 1.29 | -1.45 | -0.09 | -0.18 | 6.39 | 7.76 | 6.11 | 0.54 | -0.10 | -0.67 | 1.899 | 1.778 | 126.17 | 34.4 |
| 7.1 | 0.55 | -0.71 | 1.52 | -1.21 | -0.11 | -0.08 | 6.26 | 7.45 | 5.97 | 0.35 | -0.14 | -0.64 | 1.875 | 1.750 | 125.91 | 33.9 |
| 7.2 | 0.40 | -0.70 | 1.58 | -0.97 | -0.02 | 0.02 | 6.26 | 7.61 | 6.07 | 0.50 | -0.25 | -0.72 | 1.882 | 1.765 | 128.81 | 34.0 |
| 7.3 | 0.03 | -1.41 | 1.47 | -1.19 | 0.17 | 0.28 | 6.23 | 7.60 | 6.13 | 0.65 | -0.21 | -0.65 | 1.828 | 1.820 | 134.66 | 35.3 |
| 7.4 | -0.32 | -1.76 | 1.34 | -1.27 | 0.23 | 0.31 | 5.75 | 6.81 | 6.15 | 0.36 | -0.02 | -0.43 | 1.731 | 1.802 | 135.15 | 35.7 |
| 7.5 | -0.15 | -1.44 | 1.17 | -1.08 | 0.10 | 0.27 | 5.29 | 6.42 | 6.12 | 0.30 | 0.11 | -0.42 | 1.703 | 1.745 | 132.63 | 34.5 |
| 7.6 | 0.11 | -1.52 | 1.09 | -1.09 | -0.04 | 0.37 | 5.24 | 6.48 | 6.04 | 0.37 | 0.05 | -0.39 | 1.705 | 1.736 | 133.69 | 34.2 |
| 7.7 | 0.10 | -1.73 | 0.98 | -1.17 | -0.01 | 0.43 | 5.38 | 6.18 | 6.19 | 0.32 | -0.07 | -0.27 | 1.689 | 1.751 | 136.68 | 34.9 |
| 7.8 | -0.11 | -1.78 | 0.52 | -1.22 | 0.07 | 0.40 | 5.38 | 5.92 | 6.16 | 0.20 | -0.05 | -0.14 | 1.640 | 1.773 | 140.20 | 35.7 |
| 7.9 | -0.33 | -1.79 | 0.29 | -1.12 | 0.06 | 0.36 | 5.10 | 5.61 | 5.82 | 0.06 | -0.02 | -0.07 | 1.571 | 1.754 | 140.44 | 35.7 |
| 8.0 | -0.17 | -1.71 | 0.16 | -1.05 | 0.10 | 0.28 | 4.79 | 5.44 | 5.56 | 0.10 | -0.02 | 0.00 | 1.536 | 1.713 | 138.86 | 34.8 |
| 8.1 | -0.01 | -1.73 | 0.14 | -1.13 | 0.11 | 0.22 | 4.83 | 5.32 | 5.20 | 0.10 | 0.07 | -0.02 | 1.518 | 1.685 | 138.33 | 34.4 |
| 8.2 | -0.03 | -1.78 | 0.36 | -1.17 | -0.02 | 0.17 | 4.84 | 5.14 | 4.94 | -0.02 | 0.10 | -0.01 | 1.503 | 1.655 | 137.52 | 34.0 |
| 8.3 | -0.04 | -1.77 | 0.56 | -1.14 | -0.04 | 0.11 | 4.87 | 4.96 | 4.94 | -0.14 | 0.00 | -0.04 | 1.504 | 1.638 | 137.77 | 33.8 |
| 8.4 | -0.12 | -1.75 | 0.67 | -1.06 | 0.00 | 0.11 | 4.82 | 4.78 | 5.00 | -0.25 | -0.02 | -0.14 | 1.497 | 1.626 | 138.42 | 33.8 |
| 8.5 | -0.03 | -1.68 | 0.64 | -0.94 | 0.00 | 0.23 | 4.83 | 4.75 | 5.08 | -0.23 | -0.04 | -0.15 | 1.508 | 1.621 | 139.69 | 33.5 |
| 8.6 | -0.13 | -1.88 | 0.73 | -1.05 | 0.05 | 0.24 | 5.06 | 4.66 | 5.06 | -0.22 | -0.06 | -0.06 | 1.503 | 1.639 | 142.88 | 34.3 |
| 8.7 | -0.49 | -1.90 | 0.78 | -1.02 | 0.11 | 0.21 | 5.14 | 4.32 | 5.29 | -0.42 | -0.02 | -0.06 | 1.485 | 1.655 | 145.97 | 35.3 |
| 8.8 | -0.79 | -1.70 | 0.65 | -0.90 | 0.09 | 0.21 | 4.89 | 4.15 | 5.52 | -0.50 | 0.04 | -0.04 | 1.463 | 1.659 | 147.94 | 35.6 |
| 8.9 | -0.84 | -1.60 | 0.40 | -0.77 | 0.07 | 0.22 | 4.67 | 4.20 | 5.66 | -0.53 | 0.08 | -0.07 | 1.451 | 1.669 | 150.57 | 35.7 |
| 9.0 | -0.92 | -1.72 | 0.13 | -0.67 | 0.01 | 0.29 | 4.54 | 4.24 | 5.73 | -0.48 | 0.11 | -0.02 | 1.427 | 1.695 | 154.64 | 36.4 |
| 9.1 | -0.98 | -1.88 | -0.16 | -0.68 | -0.06 | 0.25 | 4.39 | 4.05 | 5.69 | -0.46 | 0.07 | 0.06 | 1.380 | 1.707 | 157.41 | 37.2 |
| 9.2 | -1.06 | -1.86 | -0.41 | -0.64 | -0.03 | 0.20 | 4.21 | 3.84 | 5.60 | -0.49 | -0.01 | 0.08 | 1.337 | 1.702 | 158.70 | 37.5 |
| 9.3 | -1.02 | -1.79 | -0.56 | -0.61 | 0.02 | 0.17 | 4.00 | 3.72 | 5.46 | -0.48 | 0.04 | 0.06 | 1.306 | 1.682 | 158.52 | 37.3 |
| 9.4 | -0.92 | -1.79 | -0.69 | -0.60 | -0.06 | 0.18 | 3.90 | 3.71 | 5.39 | -0.51 | 0.07 | 0.05 | 1.294 | 1.675 | 159.60 | 37.2 |
| 9.5 | -0.81 | -1.87 | -0.82 | -0.55 | -0.10 | 0.17 | 3.90 | 3.58 | 5.37 | -0.56 | -0.01 | 0.07 | 1.279 | 1.675 | 161.25 | 37.4 |
| 9.6 | -0.89 | -1.89 | -1.09 | -0.49 | -0.06 | 0.18 | 4.05 | 3.43 | 5.41 | -0.52 | -0.08 | 0.06 | 1.264 | 1.699 | 165.33 | 38.2 |
| 9.7 | -1.04 | -1.82 | -1.52 | -0.54 | 0.01 | 0.21 | 3.93 | 3.26 | 5.27 | -0.54 | -0.10 | 0.11 | 1.213 | 1.712 | 168.29 | 39.2 |
| 9.8 | -1.09 | -1.76 | -1.84 | -0.50 | 0.05 | 0.15 | 3.94 | 3.27 | 4.89 | -0.67 | -0.07 | 0.19 | 1.175 | 1.716 | 170.45 | 39.9 |
| 9.9 | -1.31 | -1.85 | -1.94 | -0.35 | 0.08 | 0.06 | 3.85 | 3.22 | 4.44 | -0.70 | -0.05 | 0.18 | 1.117 | 1.718 | 172.39 | 40.9 |
| 10.0 | -1.43 | -1.94 | -1.90 | -0.27 | 0.11 | 0.02 | 3.59 | 3.09 | 4.11 | -0.67 | 0.01 | 0.12 | 1.060 | 1.697 | 172.00 | 41.4 |
| 10.1 | -1.38 | -1.96 | -1.81 | -0.21 | 0.05 | 0.03 | 3.40 | 2.89 | 3.83 | -0.65 | 0.09 | 0.06 | 1.017 | 1.657 | 169.67 | 41.3 |
| 10.2 | -1.37 | -1.91 | -1.68 | -0.13 | -0.04 | 0.09 | 3.35 | 2.71 | 3.68 | -0.62 | 0.05 | 0.05 | 0.997 | 1.628 | 168.30 | 40.9 |
| 10.3 | -1.47 | -1.83 | -1.60 | -0.07 | -0.02 | 0.10 | 3.19 | 2.59 | 3.58 | -0.57 | -0.02 | 0.10 | 0.971 | 1.606 | 167.61 | 40.8 |
| 10.4 | -1.42 | -1.79 | -1.60 | -0.05 | 0.02 | 0.06 | 2.96 | 2.50 | 3.55 | -0.51 | -0.01 | 0.13 | 0.949 | 1.583 | 166.83 | 40.6 |
| 10.5 | -1.33 | -1.74 | -1.66 | -0.03 | 0.02 | 0.03 | 2.83 | 2.36 | 3.41 | -0.47 | -0.01 | 0.10 | 0.921 | 1.557 | 165.68 | 40.5 |
| 10.6 | -1.22 | -1.61 | -1.64 | -0.04 | 0.03 | 0.05 | 2.75 | 2.28 | 3.25 | -0.42 | 0.00 | 0.10 | 0.907 | 1.521 | 163.46 | 39.7 |
| 10.7 | -1.15 | -1.57 | -1.60 | -0.04 | 0.03 | 0.03 | 2.72 | 2.28 | 3.11 | -0.40 | -0.02 | 0.13 | 0.902 | 1.500 | 162.72 | 39.1 |
| 10.8 | -1.10 | -1.56 | -1.52 | -0.06 | 0.08 | -0.02 | 2.68 | 2.21 | 3.00 | -0.37 | -0.02 | 0.12 | 0.890 | 1.478 | 161.83 | 38.8 |
| 10.9 | -1.05 | -1.51 | -1.43 | -0.10 | 0.09 | -0.05 | 2.68 | 2.15 | 2.95 | -0.40 | 0.06 | 0.07 | 0.890 | 1.457 | 160.98 | 38.3 |
| 11.0 | -1.05 | -1.48 | -1.39 | -0.06 | 0.04 | -0.02 | 2.70 | 2.09 | 2.97 | -0.46 | 0.09 | 0.04 | 0.892 | 1.450 | 161.70 | 38.1 |
| 11.1 | -1.07 | -1.43 | -1.45 | -0.01 | -0.01 | -0.01 | 2.70 | 2.06 | 2.96 | -0.46 | 0.10 | 0.04 | 0.887 | 1.451 | 163.20 | 38.2 |
| 11.2 | -1.15 | -1.44 | -1.47 | 0.07 | -0.07 | 0.00 | 2.67 | 2.02 | 2.88 | -0.44 | 0.06 | 0.03 | 0.870 | 1.453 | 164.90 | 38.6 |
| 11.3 | -1.17 | -1.43 | -1.50 | 0.10 | -0.04 | 0.01 | 2.59 | 1.94 | 2.86 | -0.36 | 0.00 | 0.04 | 0.852 | 1.445 | 165.54 | 38.8 |
| 11.4 | -1.20 | -1.37 | -1.59 | 0.08 | 0.00 | -0.01 | 2.56 | 1.88 | 2.81 | -0.34 | 0.00 | 0.05 | 0.837 | 1.445 | 166.92 | 39.2 |
| 11.5 | -1.24 | -1.34 | -1.68 | 0.08 | 0.01 | -0.02 | 2.48 | 1.84 | 2.68 | -0.33 | 0.03 | 0.02 | 0.810 | 1.440 | 167.90 | 39.8 |
| 11.6 | -1.23 | -1.33 | -1.72 | 0.09 | -0.01 | 0.01 | 2.41 | 1.83 | 2.51 | -0.32 | 0.04 | 0.01 | 0.787 | 1.430 | 168.16 | 40.2 |
| 11.7 | -1.27 | -1.36 | -1.69 | 0.13 | -0.02 | 0.02 | 2.36 | 1.75 | 2.36 | -0.30 | 0.06 | 0.02 | 0.760 | 1.420 | 168.44 | 40.9 |
| 11.8 | -1.28 | -1.31 | -1.67 | 0.13 | -0.07 | 0.02 | 2.26 | 1.66 | 2.24 | -0.25 | 0.04 | 0.02 | 0.733 | 1.399 | 167.32 | 41.1 |
| 11.9 | -1.26 | -1.25 | -1.63 | 0.11 | -0.08 | 0.03 | 2.19 | 1.63 | 2.12 | -0.24 | -0.01 | 0.02 | 0.719 | 1.378 | 166.15 | 40.9 |
| 12.0 | -1.25 | -1.25 | -1.57 | 0.11 | -0.06 | 0.03 | 2.15 | 1.60 | 2.02 | -0.22 | -0.05 | 0.04 | 0.706 | 1.362 | 165.60 | 41.0 |
| 12.1 | -1.28 | -1.24 | -1.52 | 0.09 | -0.02 | 0.02 | 2.11 | 1.54 | 1.96 | -0.23 | -0.06 | 0.05 | 0.692 | 1.351 | 165.73 | 41.3 |
| 12.5 | -1.27 | -1.10 | -1.40 | 0.11 | 0.06 | 0.00 | 1.76 | 1.34 | 1.70 | -0.16 | -0.01 | 0.03 | 0.625 | 1.283 | 162.49 | 41.8 |
| 13.0 | -1.17 | -0.98 | -1.26 | 0.11 | 0.02 | -0.02 | 1.51 | 1.17 | 1.42 | -0.11 | -0.01 | 0.04 | 0.565 | 1.207 | 159.02 | 42.1 |
| 13.5 | -1.09 | -0.86 | -1.06 | 0.07 | 0.03 | -0.01 | 1.16 | 0.99 | 1.12 | -0.07 | 0.02 | 0.03 | 0.490 | 1.114 | 152.42 | 43.4 |
| 14.0 | -0.91 | -0.72 | -0.84 | 0.07 | 0.00 | -0.02 | 0.96 | 0.84 | 0.97 | -0.07 | 0.02 | 0.03 | 0.455 | 1.015 | 144.04 | 42.2 |
| 14.5 | -0.73 | -0.57 | -0.75 | 0.06 | -0.01 | -0.03 | 0.78 | 0.79 | 0.86 | -0.05 | 0.04 | -0.02 | 0.434 | 0.933 | 137.17 | 40.6 |
| 15.0 | -0.60 | -0.51 | -0.61 | 0.08 | -0.01 | -0.01 | 0.72 | 0.69 | 0.76 | -0.04 | 0.00 | 0.02 | 0.419 | 0.865 | 131.48 | 39.3 |
| 15.5 | -0.45 | -0.37 | -0.48 | 0.07 | 0.01 | -0.01 | 0.64 | 0.59 | 0.66 | -0.01 | 0.02 | 0.00 | 0.408 | 0.774 | 121.60 | 36.7 |
| 16.0 | -0.37 | -0.28 | -0.39 | 0.06 | -0.01 | 0.00 | 0.59 | 0.56 | 0.60 | 0.00 | 0.01 | 0.00 | 0.407 | 0.715 | 116.01 | 34.6 |
| 16.5 | -0.28 | -0.19 | -0.30 | 0.04 | -0.02 | -0.01 | 0.52 | 0.53 | 0.54 | 0.01 | 0.00 | 0.00 | 0.406 | 0.650 | 108.76 | 32.4 |
| 17.0 | -0.21 | -0.13 | -0.22 | 0.02 | -0.01 | 0.00 | 0.48 | 0.52 | 0.49 | 0.01 | -0.01 | 0.01 | 0.415 | 0.600 | 103.33 | 29.8 |
| 17.5 | -0.15 | -0.11 | -0.16 | 0.00 | -0.01 | 0.00 | 0.42 | 0.46 | 0.45 | 0.02 | 0.00 | 0.00 | 0.404 | 0.551 | 97.66 | 29.0 |
| 18.0 | -0.06 | -0.06 | -0.08 | 0.01 | 0.00 | -0.01 | 0.38 | 0.40 | 0.39 | 0.01 | -0.01 | 0.00 | 0.408 | 0.482 | 87.89 | 26.3 |
| 18.5 | 0.00 | 0.00 | -0.02 | 0.01 | 0.00 | 0.00 | 0.35 | 0.36 | 0.37 | 0.00 | 0.00 | 0.00 | 0.421 | 0.430 | 80.70 | 23.6 |
| 19.0 | 0.06 | 0.07 | 0.04 | 0.00 | 0.00 | 0.00 | 0.34 | 0.35 | 0.34 | 0.00 | -0.01 | 0.00 | 0.450 | 0.382 | 73.50 | 20.0 |
| 19.5 | 0.10 | 0.11 | 0.08 | 0.00 | 0.01 | -0.01 | 0.31 | 0.30 | 0.32 | 0.00 | -0.01 | 0.00 | 0.460 | 0.338 | 66.79 | 18.1 |
| 20.0 | 0.16 | 0.17 | 0.15 | -0.01 | 0.01 | -0.01 | 0.32 | 0.32 | 0.32 | -0.01 | 0.00 | -0.01 | 0.507 | 0.313 | 63.41 | 14.4 |
| 20.5 | 0.18 | 0.18 | 0.17 | 0.00 | 0.00 | 0.00 | 0.28 | 0.29 | 0.29 | -0.01 | 0.01 | 0.01 | 0.508 | 0.282 | 58.61 | 13.7 |
| 21.0 | 0.23 | 0.21 | 0.21 | 0.00 | 0.00 | 0.00 | 0.27 | 0.27 | 0.27 | -0.01 | 0.00 | 0.00 | 0.532 | 0.254 | 54.14 | 11.8 |
| 21.5 | 0.21 | 0.22 | 0.20 | 0.00 | 0.00 | 0.00 | 0.30 | 0.27 | 0.28 | 0.00 | 0.00 | 0.00 | 0.532 | 0.266 | 57.93 | 12.0 |
| 22.0 | 0.20 | 0.22 | 0.21 | 0.01 | -0.01 | 0.00 | 0.27 | 0.26 | 0.27 | -0.01 | 0.01 | 0.00 | 0.525 | 0.254 | 56.58 | 12.1 |
| 22.5 | 0.23 | 0.23 | 0.22 | 0.00 | 0.00 | 0.00 | 0.21 | 0.22 | 0.22 | -0.01 | 0.00 | 0.00 | 0.521 | 0.207 | 47.30 | 11.6 |
| 23.0 | 0.27 | 0.27 | 0.26 | 0.00 | 0.00 | 0.00 | 0.18 | 0.17 | 0.17 | 0.00 | 0.00 | 0.00 | 0.542 | 0.160 | 37.24 | 9.8 |

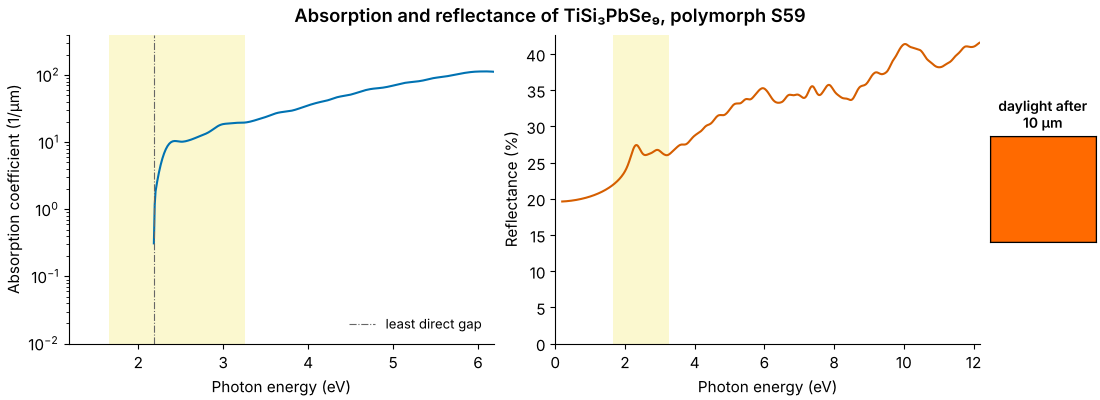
The absorption coefficient of the mean permittivity (left), and the reflectance face on as a mean over polarisations, smoothed by 0.05 eV (middle), moved up by 0.62 eV to HSE06's gap. Yellow marks the visible range. The square is the colour of daylight after 10 µm of the crystal, with no loss to reflection.

Daylight that has passed 10 µm of the crystal has the CIELAB coordinates L* 69, a* 65, b* 117, which is orange. With no shift it has L* 0, a* 0, b* 0, which is black. Daylight and the eye are the CIE's standards, D65 and the observer of 1931.

These are the most prominent peaks of the mean ε₂ between bands below 12 eV, after smoothing by 0.1 eV. The shares are those of the transitions within 0.25 eV of each, by the shells on which they start and end.

| Energy (eV) | ε₂ | Largest shares |
| --- | --- | --- |
| 5.78 | 9.00 | Se p → Se p 26%, Se p → Ti d 17% and Se p → Pb p 11% |

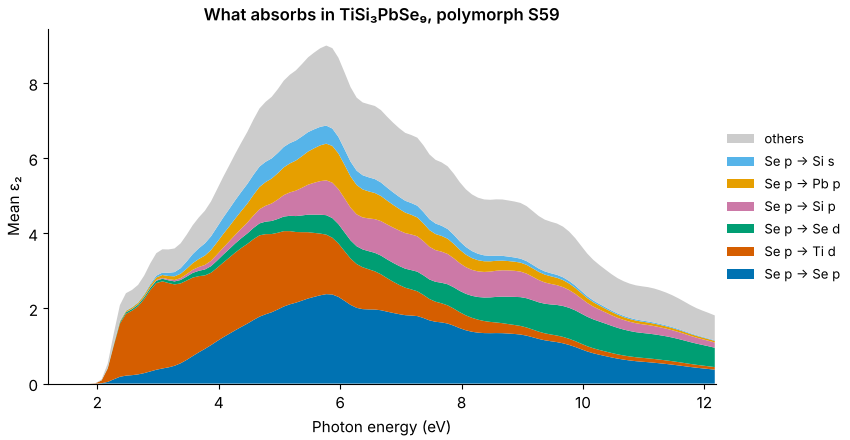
The mean ε₂, moved up by 0.62 eV to HSE06's gap, smoothed by 0.1 eV and split by the shells on which its transitions start and end. The shares are those at the coarser mesh's points, by the states' weights in the atoms' spheres.

#### Energy loss and films

A fast electron loses energy in proportion to −Im(1/ε), which peaks at a plasmon, where ε₁ passes through zero. A peak at which ε₁ stays far from zero comes from transitions between bands, and the main plasmon can lie above the range shown. Local fields, which are left out, move such peaks, and transitions above 30 eV count here only by their static part.

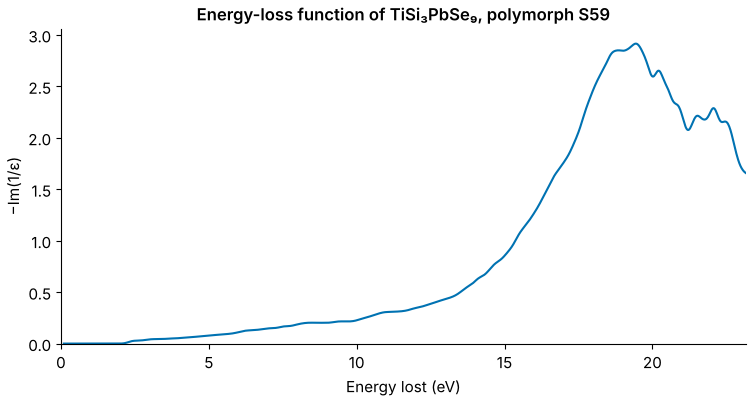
The loss function of the mean permittivity, as fast electrons would see it at small angles, moved up by 0.62 eV to HSE06's gap, smoothed by 0.1 eV.

| Peak (eV) | −Im(1/ε) | ε₁ there | ε₂ there |
| --- | --- | --- | --- |
| 19.44 | 2.92 | 0.09 | 0.32 |

A free-standing film of thickness d passes the share |(1 − r²) e^(iδ) / (1 − r² e^(2iδ))|² of the light, with r = (√ε − 1)/(√ε + 1) and δ = 2π √ε d/λ. The table gives it in %, for the mean permittivity.

| Wavelength (nm) | 50 nm | 200 nm | 1000 nm |
| --- | --- | --- | --- |
| 193 | 0.2 | 0.0 | 0.0 |
| 248 | 1.7 | 0.0 | 0.0 |
| 355 | 19.6 | 0.5 | 0.0 |
| 405 | 22.5 | 1.3 | 0.0 |
| 486 | 27.7 | 6.7 | 0.0 |
| 589 | 35.9 | 96.8 | 58.6 |
| 656 | 40.0 | 54.6 | 49.3 |
| 1064 | 60.2 | 100.0 | 99.7 |
| 1550 | 75.5 | 52.4 | 47.4 |
| 2500 | 88.7 | 46.5 | 92.2 |

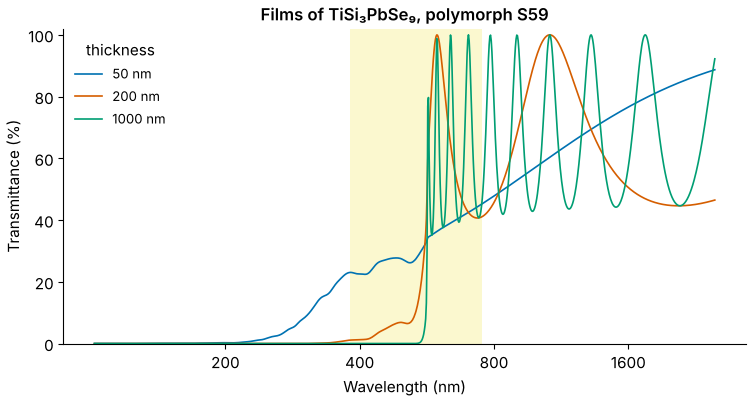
The transmittance of free-standing films of fine grains, with their interference fringes, moved up by 0.62 eV to HSE06's gap. Yellow marks the visible range.

#### Refractive index

Under the gap the principal indices are the roots of the tensor's eigenvalues, and the birefringence is the greatest less the least. The lattice's part, which lowers the index in the infrared, is left out.

| Wavelength (nm) | Least | Middle | Greatest | Mean | Birefringence |
| --- | --- | --- | --- | --- | --- |
| 656 | 2.587 | 2.925 | 3.029 | 2.847 | 0.442 |
| 1064 | 2.478 | 2.705 | 2.809 | 2.664 | 0.332 |
| 1550 | 2.450 | 2.656 | 2.762 | 2.623 | 0.313 |
| 2500 | 2.435 | 2.632 | 2.739 | 2.602 | 0.304 |
| 5000 | 2.429 | 2.622 | 2.729 | 2.593 | 0.300 |

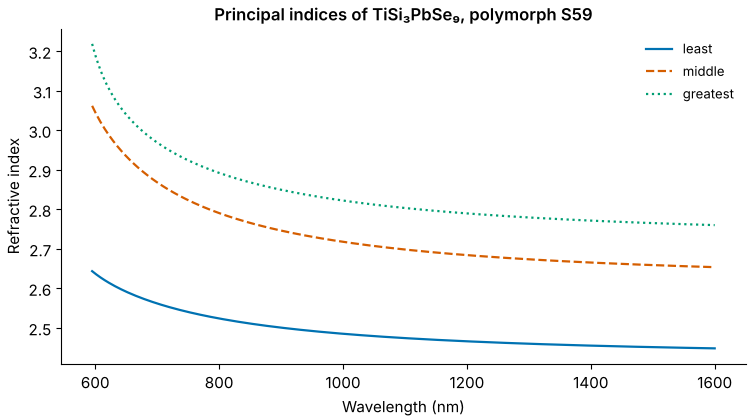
The three principal refractive indices where the crystal doesn't absorb by direct transitions, moved up by 0.62 eV to HSE06's gap. The lattice's part is left out.

Up to 1.64 eV the mean permittivity fits Sellmeier's form n² = 4.1399 + 2.5842 λ²/(λ² − 0.14890), with λ in µm, and misses by 7.9e-04 as a root mean square. From it come the group index, n − λ dn/dλ, and the dispersion of the group velocity, λ³/(2πc²) d²n/dλ². The lattice's part, which turns the dispersion negative in the infrared, is left out.

| Wavelength (nm) | Index | Group index | Dispersion (fs²/mm) |
| --- | --- | --- | --- |
| 1064 | 2.667 | 2.836 | 1128 |
| 1550 | 2.626 | 2.695 | 616 |
| 2500 | 2.605 | 2.630 | 339 |

#### Excitons

The gap is indirect, so this is the exciton between the two band edges, and not the one that light makes directly. The band structure's run gave the edges' curvatures along x, y and z, as inverse masses in units of the free electron's: 2.173, 0.399, 0.063 for holes and 0.682, 0.126, 0.136 for electrons. Their means are 0.878 and 0.315, so the reduced mass is μ = 1/(0.878 + 0.315) = 0.838. With the electronic permittivity ε = 6.72, the hydrogen model binds an exciton by 13.606 eV × μ/ε² = 252 meV, at a radius of 0.529 Å × ε/μ = 4.2 Å. That radius is under 8 Å, the least at which the model is trusted here, so the number only says that the exciton is tightly bound.

#### As a solar absorber

A film of thickness d with a mirror behind it absorbs the share 1 − exp(−2αd) of each energy in the standard spectrum AM1.5G (ASTM G173, 1000 W/m²), which gives its short-circuit current J. Its dark current is taken as the emission of a perfect absorber with its gap of 2.0121 eV, without spin–orbit coupling, at 300 K: J₀ = 2πq (kT)³ (x² + 2x + 2) exp(−x)/(h³c²) = 2.68e-28 mA/cm², with q the electron's charge and x the gap over kT. So a weak edge lowers the current, and isn't allowed to raise the open-circuit voltage, V = kT ln(J/J₀ + 1)/q. The efficiency is the greatest power on the diode's curve, J × V × the fill factor, over the sunlight's. All the sunlight above the gap would give 14.3 mA/cm² and 22.6%, which is Shockley and Queisser's limit. Defects, reflection and transport are left out.

| Thickness (nm) | J (mA/cm²) | Share of the light above the gap (%) | V (V) | Fill factor | Efficiency (%) |
| --- | --- | --- | --- | --- | --- |
| 50 | 6.96 | 49 | 1.691 | 0.922 | 10.8 |
| 100 | 9.05 | 63 | 1.698 | 0.922 | 14.2 |
| 200 | 10.20 | 71 | 1.701 | 0.922 | 16.0 |
| 500 | 10.72 | 75 | 1.703 | 0.922 | 16.8 |
| 1000 | 10.85 | 76 | 1.703 | 0.922 | 17.0 |
| 2000 | 10.89 | 76 | 1.703 | 0.922 | 17.1 |
| 5000 | 10.90 | 76 | 1.703 | 0.922 | 17.1 |

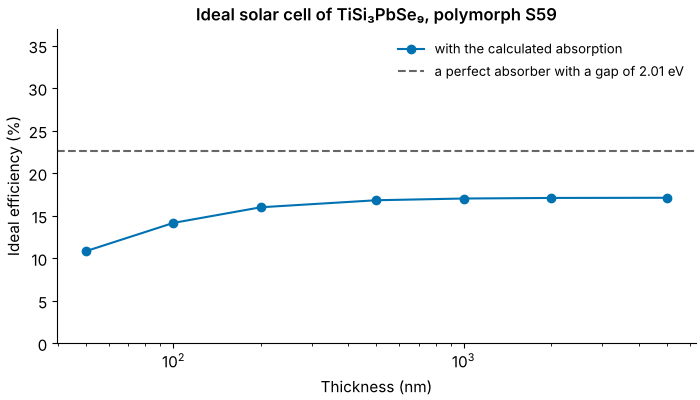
An ideal solar cell's efficiency against the film's thickness, with two passes of the light and a perfect absorber's dark current.

#### Error bars

Each value was found again from the coarser mesh's spectrum, and with the gap raised by its own error bar. Its error bar is the root of the sum of the two changes' squares. That covers the sampling of the Brillouin zone alone. The last column has each value with r²SCAN+rVV10's own gap, and so shows how much it hangs on the functional. Neither covers excitons, local fields or the lattice's motion.

|  | Finer mesh | Coarser mesh | Gap raised by its error bar | ± | With no shift |
| --- | --- | --- | --- | --- | --- |
| Mean electronic permittivity after the shift | 6.723 | 6.722 | 6.715 | 0.008 | 7.525 |
| Least principal permittivity | 5.888 | 5.888 | 5.882 | 0.006 | 6.483 |
| Greatest principal permittivity | 7.427 | 7.426 | 7.418 | 0.009 | 8.364 |
| Mean index at 1064 nm | 2.6639 | 2.6634 | 2.6620 | 0.0019 | 2.8820 |
| Birefringence at 1064 nm without local fields | 0.3318 | 0.3313 | 0.3311 | 0.0009 | 0.4276 |
| Energy at which absorption first reaches 1 per µm (eV) | 2.192 | 2.199 | 2.193 | 0.007 | 1.576 |
| Absorption 0.5 eV above the least direct gap (1/µm) | 11.74 | 11.56 | 11.77 | 0.18 | 8.86 |
| Absorption 1 eV above the least direct gap (1/µm) | 19.49 | 20.26 | 19.53 | 0.77 | 15.44 |
| Ideal solar efficiency of a 500 nm film (%) | 16.83 | 16.59 | 16.78 | 0.24 | 26.23 |
| Ideal solar efficiency of a 2 µm film (%) | 17.10 | 17.06 | 17.02 | 0.09 | 26.81 |
| Solar limit of a perfect absorber with the same gap (%) | 22.58 | 22.58 | 22.43 | 0.15 | 33.50 |
| Reflectance at 589 nm (%) | 24.87 | 24.73 | 24.77 | 0.17 | 26.84 |

The error bar of HSE06's gaps is the 0.0069 eV between its two meshes, and covers the mesh alone.

#### Limits

The least gap is 0.17 eV under the least direct one, and absorption between the two, which needs a phonon, is left out.

The shift rests on HSE06. Another hybrid can give another gap, which the error bars don't cover.

The exciton's radius is too small for the hydrogen model, so its binding is only a rough size.

Local fields differ between the axes, so they can change the birefringence by far more than its error bar here. A self-consistent response to a field includes them, and this spectrum doesn't.

Gaussians at a few k-points give the absorption just above the edge as separate bumps, and what they spill under the least direct gap is cut from ε₂ but kept in ε₁. So the onset and any thin film's efficiency are rough.

```

mean index at 1064 nm: 2.669, not 2.664 (0.2% more)
local fields are still left out, and the other values, tables and pictures keep the first bands
wall time: 592 s on 16 CPU cores (AMD EPYC)
```

Further known sources of error: the limited number of empty bands.

## Carrier masses of TiSi3PbSe9 (S59)

The bands are VASP's, in r²SCAN, with a Hubbard U where the polymorph has one.

The values are those of state S59, which stands for the polymorph.

### The bands

The cell, in Å, is the one relaxed in r²SCAN+rVV10, with 28 atoms. Tensors below are in its Cartesian frame, directions in square brackets are the nearest short multiples of its vectors, within 8°, and k-points are fractions of its reciprocal vectors.

```
    6.3638     0.0092    -0.0141
   -0.4764    10.4988     0.0435
   -1.9899    -5.1745    11.8371
```

The density was found in r²SCAN without spin–orbit coupling, in VASP, with plane waves to 500 eV on a 4×3×3 mesh. rVV10, which serves the forces, is left out.

VASP printed these iterations, with the energy, its change and the residuals:

```
       N       E                     dE             d eps       ncg     rms          rms(c)
DAV:   1    -0.472713786346E+03   -0.47271E+03   -0.84267E+00  7272   0.268E+01    0.764E+00
DAV:   2    -0.471833584081E+03    0.88020E+00   -0.49930E+00  7368   0.237E+01    0.857E+00
DAV:   3    -0.470956183941E+03    0.87740E+00   -0.36483E+00  7168   0.234E+01    0.309E+00
DAV:   4    -0.470926806218E+03    0.29378E-01   -0.62702E-01  7776   0.522E+00    0.160E+00
DAV:   5    -0.470926813232E+03   -0.70143E-05   -0.15802E-01  7912   0.324E+00    0.949E-01
DAV:   6    -0.470911231662E+03    0.15582E-01   -0.71007E-02  7520   0.236E+00    0.368E-01
DAV:   7    -0.470910671157E+03    0.56051E-03   -0.14240E-02  7304   0.822E-01    0.743E-02
DAV:   8    -0.470910724511E+03   -0.53353E-04   -0.18138E-03  7280   0.202E-01    0.391E-02
DAV:   9    -0.470910721368E+03    0.31425E-05   -0.36817E-04  6232   0.124E-01    0.310E-02
DAV:  10    -0.470910714982E+03    0.63861E-05   -0.86589E-05  4176   0.959E-02    0.105E-02
DAV:  11    -0.470910712259E+03    0.27230E-05   -0.42550E-05  3848   0.770E-02
   1 F= -.47091071E+03 E0= -.47091071E+03  d E =-.472275E-26
```

Transport needs the bands' slopes within a few kT of each edge, which a uniform mesh smooths over where a valley is narrow. So the levels were found on an 8×4×4 mesh, and its spacing was then halved, up to three times, wherever a band bends sharply near an edge. That gave 156 distinct k-points, 68 of them on the uniform mesh. 13 valence and 10 conduction bands come within 1.2 eV of the edges, and BoltzTraP2 fitted each by a Fourier series that reaches 92 Å in real space. The density, the levels and the fit took 3286 s on 16 CPUs (AMD EPYC).

These are the levels in eV that VASP returned at those k-points, beginning with the nearest to either edge. V1 is the highest valence level and C1 the lowest conduction level.

| k | V3 | V2 | V1 | C1 | C2 | C3 |
| --- | --- | --- | --- | --- | --- | --- |
| (0.5, 0.5, 0) | 1.3166 | 1.4854 | 1.6026 | 3.1757 | 3.3540 | 3.6400 |
| (0, 0.5, 0.5) | 1.4042 | 1.5563 | 1.7778 | 3.4189 | 3.4615 | 3.5890 |
| (0, 0.5, 0.375) | 1.4050 | 1.5579 | 1.7770 | 3.4176 | 3.4619 | 3.5882 |
| (0, 0.5, 0.25) | 1.4058 | 1.5611 | 1.7755 | 3.4149 | 3.4627 | 3.5860 |
| (0, 0.5, 0.125) | 1.4048 | 1.5639 | 1.7747 | 3.4125 | 3.4632 | 3.5837 |
| (0, 0.5, 0) | 1.4039 | 1.5653 | 1.7745 | 3.4116 | 3.4633 | 3.5828 |
| (0, 0.375, 0.375) | 1.4192 | 1.5412 | 1.7710 | 3.4203 | 3.4621 | 3.5644 |
| (0, 0.375, 0.5) | 1.4144 | 1.5455 | 1.7710 | 3.4216 | 3.4617 | 3.5652 |
| (0.5, 0.5, 0.25) | 1.3327 | 1.4726 | 1.6091 | 3.1832 | 3.3476 | 3.6411 |
| (0, 0.375, 0.25) | 1.4199 | 1.5452 | 1.7691 | 3.4174 | 3.4635 | 3.5617 |
| (0, 0.375, −0.375) | 1.4083 | 1.5562 | 1.7685 | 3.4201 | 3.4628 | 3.5639 |
| (0.5, 0.25, 0.25) | 1.3731 | 1.4511 | 1.5555 | 3.1857 | 3.3468 | 3.5683 |
| (0.5, 0.25, 0) | 1.3679 | 1.4684 | 1.5614 | 3.1859 | 3.3484 | 3.5751 |
| (0, 0.375, 0.125) | 1.4162 | 1.5533 | 1.7669 | 3.4146 | 3.4651 | 3.5591 |
| (0, 0.375, −0.25) | 1.4045 | 1.5648 | 1.7655 | 3.4167 | 3.4646 | 3.5612 |
| (0, 0.375, 0) | 1.4099 | 1.5608 | 1.7653 | 3.4131 | 3.4660 | 3.5575 |
| (0, 0.375, −0.125) | 1.4051 | 1.5655 | 1.7645 | 3.4138 | 3.4659 | 3.5585 |
| (0.5, 0.5, 0.5) | 1.3413 | 1.4571 | 1.6183 | 3.1905 | 3.3412 | 3.6417 |
| (0.5, 0.25, 0.5) | 1.3764 | 1.4476 | 1.5547 | 3.1939 | 3.3383 | 3.5683 |
| (0.5, 0.25, −0.25) | 1.3713 | 1.4683 | 1.5585 | 3.1939 | 3.3400 | 3.5751 |
| (0, 0.25, 0.5) | 1.4328 | 1.5164 | 1.7576 | 3.4244 | 3.4562 | 3.5210 |
| (0.5, 0, 0) | 1.3613 | 1.4201 | 1.5511 | 3.1960 | 3.3407 | 3.5141 |
| (0.5, 0, 0.25) | 1.3231 | 1.4588 | 1.5393 | 3.1965 | 3.3378 | 3.5045 |
| (0, 0.25, 0.375) | 1.4363 | 1.5141 | 1.7570 | 3.4231 | 3.4573 | 3.5194 |
| (0.5, 0, 0.5) | 1.3249 | 1.4901 | 1.5216 | 3.1970 | 3.3341 | 3.4950 |
| (0, 0.25, −0.375) | 1.4266 | 1.5297 | 1.7553 | 3.4228 | 3.4555 | 3.5219 |
| (0, 0.25, 0.25) | 1.4367 | 1.5209 | 1.7542 | 3.4195 | 3.4589 | 3.5175 |
| (0, 0.25, −0.25) | 1.4207 | 1.5436 | 1.7517 | 3.4196 | 3.4546 | 3.5221 |
| (0, 0, 0.5) | 1.4161 | 1.4610 | 1.7515 | 3.3853 | 3.4431 | 3.5128 |
| (0, 0.125, 0.5) | 1.4365 | 1.4761 | 1.7514 | 3.4043 | 3.4437 | 3.5101 |
| (0, 0.25, 0.125) | 1.4328 | 1.5309 | 1.7513 | 3.4162 | 3.4588 | 3.5174 |
| (0, 0, 0.375) | 1.4243 | 1.4604 | 1.7506 | 3.3845 | 3.4409 | 3.5147 |
| (0, 0.125, 0.375) | 1.4390 | 1.4772 | 1.7504 | 3.4038 | 3.4421 | 3.5107 |
| (0, 0.125, −0.375) | 1.4364 | 1.4833 | 1.7501 | 3.4030 | 3.4415 | 3.5125 |
| (0, 0.25, 0) | 1.4254 | 1.5405 | 1.7496 | 3.4147 | 3.4569 | 3.5189 |
| (0, 0.25, −0.125) | 1.4198 | 1.5468 | 1.7496 | 3.4161 | 3.4549 | 3.5211 |
| (0.062, 0.5, −0.375) | 1.3899 | 1.5414 | 1.7489 | 3.4127 | 3.4406 | 3.6045 |
| (0, 0, 0.25) | 1.4384 | 1.4621 | 1.7487 | 3.3830 | 3.4351 | 3.5191 |
| (0.062, −0.375, 0.5) | 1.3971 | 1.5226 | 1.7484 | 3.4082 | 3.4440 | 3.5849 |
| (0.375, −0.25, 0) | 1.3766 | 1.4752 | 1.5452 | 3.2053 | 3.3699 | 3.5679 |
| (0.375, 0, 0.25) | 1.3502 | 1.4639 | 1.5788 | 3.2054 | 3.3671 | 3.5082 |
| (0.062, −0.375, −0.375) | 1.4021 | 1.5145 | 1.7481 | 3.4093 | 3.4418 | 3.5838 |
| (0, 0.125, 0.25) | 1.4435 | 1.4824 | 1.7480 | 3.4019 | 3.4380 | 3.5136 |
| (0, 0.125, −0.25) | 1.4341 | 1.4973 | 1.7478 | 3.4016 | 3.4353 | 3.5167 |
| (0.062, 0.5, 0.5) | 1.3860 | 1.5464 | 1.7478 | 3.4136 | 3.4435 | 3.6047 |
| (0, 0, 0.125) | 1.4421 | 1.4701 | 1.7477 | 3.3817 | 3.4287 | 3.5233 |
| (0, 0, 0) | 1.4417 | 1.4739 | 1.7476 | 3.3813 | 3.4258 | 3.5251 |
| (0.062, 0.5, −0.25) | 1.3907 | 1.5431 | 1.7476 | 3.4110 | 3.4396 | 3.6028 |
| (0.375, 0, 0) | 1.3584 | 1.4557 | 1.5968 | 3.2067 | 3.3704 | 3.5176 |
| (0, 0.125, −0.125) | 1.4333 | 1.5041 | 1.7463 | 3.4007 | 3.4293 | 3.5201 |
| (0, 0.125, 0.125) | 1.4425 | 1.4912 | 1.7462 | 3.4003 | 3.4322 | 3.5176 |
| (0.375, −0.25, −0.25) | 1.3643 | 1.4391 | 1.5413 | 3.2076 | 3.3701 | 3.5623 |
| (0, 0.125, 0) | 1.4370 | 1.5001 | 1.7458 | 3.4001 | 3.4281 | 3.5204 |
| (0.375, −0.25, 0.25) | 1.3652 | 1.4597 | 1.5455 | 3.2079 | 3.3642 | 3.5656 |
| (0.062, 0.5, −0.125) | 1.3865 | 1.5489 | 1.7456 | 3.4101 | 3.4408 | 3.6005 |
| (0.375, 0, 0.5) | 1.3744 | 1.4719 | 1.5710 | 3.2086 | 3.3604 | 3.5039 |
| (0.062, 0.5, 0.375) | 1.3831 | 1.5546 | 1.7446 | 3.4133 | 3.4465 | 3.6034 |
| (0.062, −0.375, −0.25) | 1.4016 | 1.5177 | 1.7443 | 3.4098 | 3.4417 | 3.5814 |
| (0.062, −0.375, 0.375) | 1.3900 | 1.5379 | 1.7441 | 3.4075 | 3.4463 | 3.5837 |
| (0.375, 0, −0.25) | 1.3781 | 1.4540 | 1.5929 | 3.2096 | 3.3651 | 3.5126 |
| (0.062, 0.5, 0) | 1.3817 | 1.5541 | 1.7439 | 3.4102 | 3.4432 | 3.5992 |
| (0.375, −0.25, 0.5) | 1.3577 | 1.4291 | 1.5386 | 3.2105 | 3.3642 | 3.5593 |
| (0.375, 0.5, 0) | 1.3571 | 1.4601 | 1.5648 | 3.2106 | 3.3776 | 3.6504 |
| (0.062, 0.5, 0.125) | 1.3801 | 1.5573 | 1.7425 | 3.4111 | 3.4460 | 3.5993 |
| (0.062, 0.5, 0.25) | 1.3812 | 1.5586 | 1.7422 | 3.4122 | 3.4475 | 3.6011 |
| (0.375, 0.25, 0.25) | 1.3943 | 1.4721 | 1.5633 | 3.2126 | 3.3750 | 3.5955 |
| (0.375, 0.5, 0.25) | 1.3591 | 1.4738 | 1.5673 | 3.2131 | 3.3719 | 3.6528 |
| (0.375, 0.25, 0) | 1.3910 | 1.4572 | 1.5815 | 3.2135 | 3.3775 | 3.6008 |
| (0.062, −0.375, −0.125) | 1.3960 | 1.5272 | 1.7397 | 3.4095 | 3.4434 | 3.5788 |
| (0.062, −0.25, 0.5) | 1.4173 | 1.4837 | 1.7397 | 3.3957 | 3.4483 | 3.5447 |
| (0.062, −0.375, 0.25) | 1.3847 | 1.5477 | 1.7385 | 3.4075 | 3.4473 | 3.5812 |
| (0.062, −0.25, −0.375) | 1.4210 | 1.4780 | 1.7378 | 3.3991 | 3.4460 | 3.5433 |
| (0.062, −0.25, 0.375) | 1.4113 | 1.4986 | 1.7374 | 3.3930 | 3.4495 | 3.5455 |
| (0.062, −0.375, 0) | 1.3884 | 1.5371 | 1.7366 | 3.4088 | 3.4455 | 3.5776 |
| (0.375, 0.5, −0.25) | 1.3517 | 1.4415 | 1.5719 | 3.2170 | 3.3733 | 3.6488 |
| (0.062, −0.375, 0.125) | 1.3837 | 1.5455 | 1.7358 | 3.4081 | 3.4470 | 3.5787 |
| (0.062, 0.375, −0.375) | 1.3945 | 1.5539 | 1.7353 | 3.4179 | 3.4437 | 3.5794 |
| (0.062, 0.375, 0.5) | 1.3984 | 1.5503 | 1.7352 | 3.4197 | 3.4467 | 3.5794 |
| (0.062, 0.375, 0) | 1.3956 | 1.5602 | 1.7351 | 3.4108 | 3.4440 | 3.5752 |
| (0.062, 0.375, −0.125) | 1.3926 | 1.5612 | 1.7350 | 3.4108 | 3.4426 | 3.5765 |
| (0.062, 0.375, −0.25) | 1.3925 | 1.5589 | 1.7349 | 3.4137 | 3.4423 | 3.5782 |
| (0.375, 0.25, 0.5) | 1.3808 | 1.5143 | 1.5488 | 3.2187 | 3.3682 | 3.5988 |
| (0.062, 0.375, 0.125) | 1.4002 | 1.5568 | 1.7346 | 3.4127 | 3.4468 | 3.5753 |
| (0.062, 0.375, 0.375) | 1.4019 | 1.5505 | 1.7344 | 3.4183 | 3.4494 | 3.5780 |
| (0.375, 0.5, 0.5) | 1.3348 | 1.4567 | 1.5794 | 3.2193 | 3.3677 | 3.6504 |
| (0.062, 0.375, 0.25) | 1.4029 | 1.5530 | 1.7341 | 3.4155 | 3.4493 | 3.5762 |
| (0.375, 0.25, −0.25) | 1.3746 | 1.4995 | 1.5699 | 3.2198 | 3.3703 | 3.6041 |
| (0.062, −0.25, −0.25) | 1.4206 | 1.4826 | 1.7330 | 3.4009 | 3.4442 | 3.5418 |
| (0.062, −0.25, 0.25) | 1.4057 | 1.5112 | 1.7322 | 3.3927 | 3.4480 | 3.5455 |
| (0.062, −0.125, 0.5) | 1.4303 | 1.4461 | 1.7315 | 3.3760 | 3.4496 | 3.5217 |
| (0.062, −0.125, 0.375) | 1.4327 | 1.4521 | 1.7308 | 3.3720 | 3.4499 | 3.5240 |
| (0.062, −0.125, −0.375) | 1.4292 | 1.4486 | 1.7292 | 3.3795 | 3.4459 | 3.5218 |
| (0.062, −0.25, −0.125) | 1.4153 | 1.4923 | 1.7283 | 3.4003 | 3.4435 | 3.5416 |
| (0.062, −0.125, 0.25) | 1.4316 | 1.4646 | 1.7282 | 3.3698 | 3.4460 | 3.5275 |
| (0.062, −0.25, 0.125) | 1.4038 | 1.5112 | 1.7279 | 3.3947 | 3.4453 | 3.5445 |
| (0.062, −0.25, 0) | 1.4079 | 1.5026 | 1.7264 | 3.3977 | 3.4438 | 3.5428 |
| (0.062, −0.125, −0.25) | 1.4271 | 1.4583 | 1.7254 | 3.3803 | 3.4410 | 3.5243 |
| (0.062, −0.125, 0.125) | 1.4281 | 1.4717 | 1.7253 | 3.3707 | 3.4403 | 3.5300 |
| (0.062, 0, 0.5) | 1.4113 | 1.4769 | 1.7231 | 3.3726 | 3.4475 | 3.5129 |
| (0.062, −0.125, 0) | 1.4235 | 1.4728 | 1.7231 | 3.3740 | 3.4367 | 3.5300 |
| (0.062, 0, 0.375) | 1.4217 | 1.4757 | 1.7230 | 3.3682 | 3.4479 | 3.5152 |
| (0.062, −0.125, −0.125) | 1.4234 | 1.4687 | 1.7228 | 3.3781 | 3.4373 | 3.5277 |
| (0.062, 0, 0.25) | 1.4364 | 1.4764 | 1.7215 | 3.3645 | 3.4439 | 3.5196 |
| (0.062, 0, −0.375) | 1.4121 | 1.4811 | 1.7211 | 3.3753 | 3.4431 | 3.5143 |
| (0.062, 0, 0.125) | 1.4384 | 1.4846 | 1.7199 | 3.3635 | 3.4376 | 3.5236 |
| (0.062, 0.25, 0.5) | 1.4244 | 1.5391 | 1.7190 | 3.4230 | 3.4487 | 3.5282 |
| (0.062, 0.25, 0.375) | 1.4299 | 1.5382 | 1.7189 | 3.4190 | 3.4520 | 3.5268 |
| (0.062, 0, 0) | 1.4289 | 1.4952 | 1.7184 | 3.3660 | 3.4330 | 3.5251 |
| (0.062, 0, −0.25) | 1.4162 | 1.4908 | 1.7182 | 3.3746 | 3.4369 | 3.5185 |
| (0.062, 0.25, 0.25) | 1.4331 | 1.5432 | 1.7179 | 3.4135 | 3.4519 | 3.5267 |
| (0.062, 0.25, −0.375) | 1.4180 | 1.5482 | 1.7177 | 3.4221 | 3.4450 | 3.5300 |
| (0.062, 0, −0.125) | 1.4203 | 1.4984 | 1.7172 | 3.3707 | 3.4326 | 3.5230 |
| (0.062, 0.25, 0.125) | 1.4308 | 1.5507 | 1.7172 | 3.4090 | 3.4491 | 3.5278 |
| (0.062, 0.25, 0) | 1.4228 | 1.5584 | 1.7166 | 3.4069 | 3.4458 | 3.5298 |
| (0.062, 0.25, −0.25) | 1.4135 | 1.5595 | 1.7161 | 3.4156 | 3.4434 | 3.5314 |
| (0.062, 0.25, −0.125) | 1.4151 | 1.5630 | 1.7158 | 3.4091 | 3.4438 | 3.5313 |
| (0.062, 0.125, 0.5) | 1.4297 | 1.5152 | 1.7147 | 3.4008 | 3.4459 | 3.5070 |
| (0.062, 0.125, 0.375) | 1.4340 | 1.5168 | 1.7144 | 3.3955 | 3.4481 | 3.5076 |
| (0.062, 0.125, 0.25) | 1.4396 | 1.5219 | 1.7129 | 3.3898 | 3.4461 | 3.5109 |
| (0.062, 0.125, −0.375) | 1.4278 | 1.5218 | 1.7129 | 3.4024 | 3.4406 | 3.5094 |
| (0.062, 0.125, 0.125) | 1.4399 | 1.5290 | 1.7116 | 3.3865 | 3.4408 | 3.5148 |
| (0.062, 0.125, 0) | 1.4333 | 1.5372 | 1.7107 | 3.3870 | 3.4357 | 3.5175 |
| (0.062, 0.125, −0.25) | 1.4257 | 1.5346 | 1.7104 | 3.3989 | 3.4353 | 3.5138 |
| (0.062, 0.125, −0.125) | 1.4267 | 1.5412 | 1.7098 | 3.3922 | 3.4333 | 3.5172 |
| (0.25, 0, 0.25) | 1.3449 | 1.4885 | 1.5975 | 3.2591 | 3.4135 | 3.5283 |
| (0.25, −0.25, 0.25) | 1.3684 | 1.4260 | 1.5356 | 3.2598 | 3.4153 | 3.5791 |
| (0.25, 0, 0) | 1.3490 | 1.4757 | 1.6172 | 3.2610 | 3.4129 | 3.5312 |
| (0.25, −0.25, 0) | 1.3682 | 1.4334 | 1.5272 | 3.2635 | 3.4156 | 3.5797 |
| (0.25, −0.25, 0.5) | 1.3551 | 1.4297 | 1.5190 | 3.2638 | 3.4143 | 3.5757 |
| (0.25, 0, 0.5) | 1.3795 | 1.4769 | 1.5905 | 3.2656 | 3.4056 | 3.5275 |
| (0.25, 0, −0.25) | 1.3761 | 1.4592 | 1.6107 | 3.2675 | 3.4053 | 3.5306 |
| (0.25, −0.25, −0.25) | 1.3393 | 1.4334 | 1.5112 | 3.2676 | 3.4150 | 3.5765 |
| (0.125, 0.5, −0.25) | 1.3495 | 1.4951 | 1.6781 | 3.3809 | 3.4235 | 3.6276 |
| (0.125, 0.5, 0.5) | 1.3475 | 1.5103 | 1.6764 | 3.3791 | 3.4298 | 3.6304 |
| (0.125, 0.5, 0) | 1.3326 | 1.5068 | 1.6746 | 3.3832 | 3.4262 | 3.6261 |
| (0.125, 0.25, 0) | 1.4044 | 1.5236 | 1.6744 | 3.3751 | 3.4311 | 3.5589 |
| (0.125, 0.25, −0.25) | 1.3921 | 1.5260 | 1.6711 | 3.3804 | 3.4301 | 3.5608 |
| (0.125, 0.5, 0.25) | 1.3375 | 1.5264 | 1.6694 | 3.3816 | 3.4324 | 3.6289 |
| (0.25, 0.5, 0.25) | 1.3330 | 1.4630 | 1.5665 | 3.2856 | 3.4147 | 3.6580 |
| (0.125, 0.25, 0.25) | 1.4137 | 1.5206 | 1.6679 | 3.3804 | 3.4399 | 3.5572 |
| (0.25, 0.5, 0.5) | 1.3266 | 1.4528 | 1.5682 | 3.2867 | 3.4112 | 3.6549 |
| (0.25, 0.5, 0) | 1.3387 | 1.3977 | 1.5797 | 3.2874 | 3.4152 | 3.6543 |
| (0.25, 0.25, 0) | 1.3538 | 1.3883 | 1.6505 | 3.2879 | 3.4120 | 3.6008 |
| (0.125, −0.25, 0.5) | 1.3871 | 1.4561 | 1.6656 | 3.3517 | 3.4424 | 3.5658 |
| (0.125, 0.25, 0.5) | 1.4025 | 1.5221 | 1.6654 | 3.3866 | 3.4383 | 3.5591 |
| (0.25, 0.5, −0.25) | 1.3148 | 1.4012 | 1.5775 | 3.2889 | 3.4112 | 3.6516 |
| (0.25, 0.25, 0.25) | 1.3545 | 1.4266 | 1.6366 | 3.2892 | 3.4157 | 3.6006 |
| (0.25, 0.25, −0.25) | 1.3605 | 1.4115 | 1.6439 | 3.2910 | 3.4074 | 3.6034 |
| (0.25, 0.25, 0.5) | 1.3583 | 1.4501 | 1.6283 | 3.2927 | 3.4111 | 3.6034 |
| (0.125, −0.25, 0.25) | 1.3829 | 1.4738 | 1.6599 | 3.3482 | 3.4426 | 3.5680 |
| (0.125, 0, 0.25) | 1.4254 | 1.4995 | 1.6541 | 3.3339 | 3.4469 | 3.5223 |
| (0.125, 0, 0.5) | 1.4072 | 1.4983 | 1.6530 | 3.3435 | 3.4462 | 3.5171 |
| (0.125, −0.25, −0.25) | 1.3831 | 1.4538 | 1.6529 | 3.3590 | 3.4379 | 3.5641 |
| (0.125, 0, 0) | 1.4202 | 1.5099 | 1.6521 | 3.3355 | 3.4372 | 3.5267 |
| (0.125, 0, −0.25) | 1.4068 | 1.5100 | 1.6478 | 3.3459 | 3.4366 | 3.5220 |
| (0.125, −0.25, 0) | 1.3711 | 1.4653 | 1.6473 | 3.3554 | 3.4376 | 3.5662 |

BoltzTraP2 returned 1.7778 eV for the valence band's top and 3.1758 eV for the conduction band's bottom. Their difference is a gap of 1.398 eV, against 1.390 eV in the run that relaxed the cell, which had rVV10 and other settings. A semilocal gap is too narrow, and a hybrid functional widens it by mixing in exact exchange. In separate runs in our DFT code, the dielectric-dependent hybrid of r²SCAN made this state's gap 0.765 eV wider than r²SCAN did, so for transport the two sides were moved that much further apart. That matters only for carriers that heat excites across it, and leaves the masses as they are.

A series can swing between its points, so 40 further k-points beside the edges were calculated and kept out of the fit:

| k | V1 calculated | V1 fitted | C1 calculated | C1 fitted |
| --- | --- | --- | --- | --- |
| (−0.005, 0.257, 0.232) | 1.7552 | 1.7553 | 3.4187 | 3.4187 |
| (0.014, 0.211, 0.237) | 1.7465 | 1.7462 | 3.4180 | 3.4166 |
| (−0.035, 0.226, 0.298) | 1.7497 | 1.7502 | 3.4107 | 3.4098 |
| (0.028, 0.148, 0.338) | 1.7394 | 1.7388 | 3.4097 | 3.4083 |
| (−0.005, 0.257, 0.482) | 1.7593 | 1.7594 | 3.4232 | 3.4234 |
| (0.014, 0.211, 0.487) | 1.7500 | 1.7498 | 3.4254 | 3.4235 |
| (−0.035, 0.226, −0.452) | 1.7529 | 1.7532 | 3.4072 | 3.4071 |
| (0.028, 0.148, −0.412) | 1.7397 | 1.7392 | 3.4160 | 3.4131 |
| (−0.005, −0.493, −0.018) | 1.7742 | 1.7742 | 3.4117 | 3.4117 |
| (0.014, 0.461, −0.013) | 1.7717 | 1.7716 | 3.4118 | 3.4118 |
| (−0.035, 0.476, 0.048) | 1.7646 | 1.7646 | 3.4115 | 3.4122 |
| (0.028, 0.398, 0.088) | 1.7611 | 1.7608 | 3.4135 | 3.4138 |
| (−0.005, −0.493, 0.232) | 1.7751 | 1.7751 | 3.4143 | 3.4144 |
| (0.014, 0.461, 0.237) | 1.7726 | 1.7725 | 3.4153 | 3.4152 |
| (−0.035, 0.476, 0.298) | 1.7682 | 1.7683 | 3.4146 | 3.4152 |
| (0.028, 0.398, 0.338) | 1.7629 | 1.7626 | 3.4193 | 3.4196 |
| (−0.005, −0.493, 0.482) | 1.7775 | 1.7775 | 3.4188 | 3.4189 |
| (0.014, 0.461, 0.487) | 1.7748 | 1.7748 | 3.4193 | 3.4194 |
| (−0.035, 0.476, −0.452) | 1.7678 | 1.7678 | 3.4172 | 3.4176 |
| (0.028, 0.398, −0.412) | 1.7630 | 1.7627 | 3.4204 | 3.4211 |
| (0.495, 0.257, −0.018) | 1.5626 | 1.5626 | 3.1860 | 3.1861 |
| (−0.486, 0.211, −0.013) | 1.5542 | 1.5569 | 3.1891 | 3.1884 |
| (0.465, 0.226, 0.048) | 1.5536 | 1.5580 | 3.1880 | 3.1887 |
| (−0.472, 0.148, 0.088) | 1.5544 | 1.5536 | 3.1917 | 3.1907 |
| (0.495, 0.257, 0.232) | 1.5571 | 1.5569 | 3.1850 | 3.1851 |
| (−0.486, 0.211, 0.237) | 1.5499 | 1.5510 | 3.1878 | 3.1872 |
| (0.465, 0.226, 0.298) | 1.5439 | 1.5454 | 3.1892 | 3.1898 |
| (−0.472, 0.148, 0.338) | 1.5385 | 1.5413 | 3.1932 | 3.1923 |
| (0.495, −0.493, −0.018) | 1.6025 | 1.6024 | 3.1759 | 3.1758 |
| (−0.486, 0.461, −0.013) | 1.6011 | 1.5998 | 3.1767 | 3.1766 |
| (0.465, 0.476, 0.048) | 1.5978 | 1.5966 | 3.1790 | 3.1792 |
| (−0.472, 0.398, 0.088) | 1.5920 | 1.5878 | 3.1797 | 3.1797 |
| (0.495, −0.493, 0.232) | 1.6084 | 1.6082 | 3.1825 | 3.1825 |
| (−0.486, 0.461, 0.237) | 1.6044 | 1.6045 | 3.1825 | 3.1827 |
| (0.465, 0.476, 0.298) | 1.6061 | 1.6039 | 3.1870 | 3.1872 |
| (−0.472, 0.398, 0.338) | 1.5968 | 1.5943 | 3.1883 | 3.1882 |
| (0.495, −0.493, 0.482) | 1.6181 | 1.6180 | 3.1905 | 3.1905 |
| (−0.486, 0.461, 0.487) | 1.6158 | 1.6148 | 3.1910 | 3.1910 |
| (0.465, 0.476, −0.452) | 1.6136 | 1.6119 | 3.1931 | 3.1933 |
| (−0.472, 0.398, −0.412) | 1.6066 | 1.6000 | 3.1929 | 3.1926 |

Over all the bands, weighted by how near each level is to its edge, the root mean square miss is 1.4 meV. The series doesn't overshoot the calculated edges.

### Valleys and band edges

A valley is a minimum of a band's distance from the gap. Minima with a barrier of under 15 meV between them count as one valley, which is placed at a point of symmetry if it holds one, and its depth is that of its lowest point. These lie within 0.3 eV of their edge. Copies are those that symmetry makes, less any that are joined in that way, and more copies or bands hold more carriers at the same energy.

| Carriers | k | Depth (eV) | Copies | Bands |
| --- | --- | --- | --- | --- |
| holes | (0, 0.5, 0.5) | 0.000 | 1 | 1 |
| holes | (0.5, 0.5, 0.5) | 0.159 | 1 | 1 |
| holes | (0, 0.5, 0) | 0.210 | 1 | 1 |
| holes | (0.383, 0.25, −0.472) | 0.262 | 2 | 1 |
| electrons | (0.5, 0.5, 0) | 0.000 | 1 | 1 |
| electrons | (0.5, 0, 0.5) | 0.158 | 1 | 1 |

The highest valence band is 0.27 eV wide among the calculated points, and the lowest conduction band 0.25 eV.

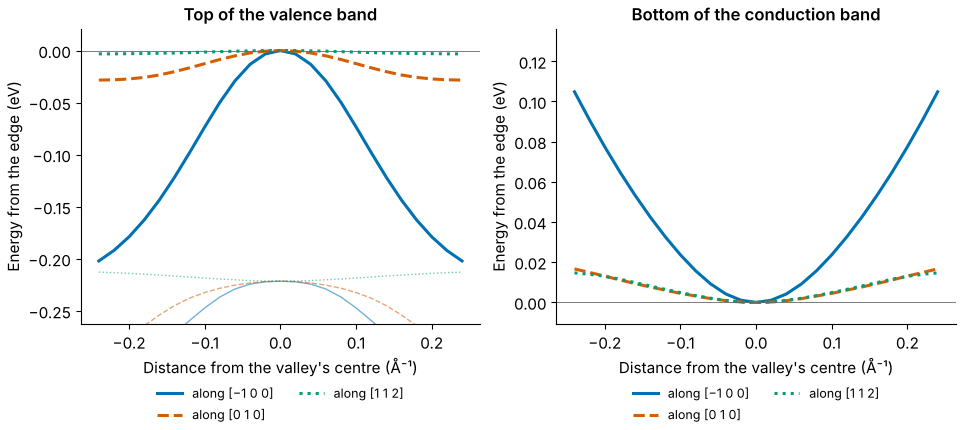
The interpolated bands of TiSi3PbSe9 (S59) near each edge, in r²SCAN, along the three principal axes of that side's conductivity. Thick lines are the band at the edge, and thin ones any of the next three that come into view. The two panels have their own scales.

The band at the holes' edge, in eV from that edge, through k = (0, 0.5, 0.5):

| Distance (Å⁻¹) | Along [−1 0 0] | Along [0 1 0] | Along [1 1 2] |
| --- | --- | --- | --- |
| −0.24 | −0.2021 | −0.0284 | −0.0032 |
| −0.22 | −0.1920 | −0.0281 | −0.0032 |
| −0.20 | −0.1789 | −0.0273 | −0.0030 |
| −0.18 | −0.1627 | −0.0258 | −0.0029 |
| −0.16 | −0.1436 | −0.0235 | −0.0026 |
| −0.14 | −0.1218 | −0.0203 | −0.0024 |
| −0.12 | −0.0980 | −0.0166 | −0.0020 |
| −0.10 | −0.0734 | −0.0126 | −0.0015 |
| −0.08 | −0.0497 | −0.0086 | −0.0011 |
| −0.06 | −0.0291 | −0.0051 | −0.0006 |
| −0.04 | −0.0132 | −0.0023 | −0.0003 |
| −0.02 | −0.0033 | −0.0006 | 0.0000 |
| 0.00 | 0.0000 | 0.0000 | 0.0000 |
| 0.02 | −0.0033 | −0.0006 | 0.0000 |
| 0.04 | −0.0132 | −0.0023 | −0.0003 |
| 0.06 | −0.0291 | −0.0051 | −0.0006 |
| 0.08 | −0.0497 | −0.0086 | −0.0011 |
| 0.10 | −0.0734 | −0.0126 | −0.0015 |
| 0.12 | −0.0980 | −0.0166 | −0.0020 |
| 0.14 | −0.1218 | −0.0203 | −0.0024 |
| 0.16 | −0.1436 | −0.0235 | −0.0026 |
| 0.18 | −0.1627 | −0.0258 | −0.0029 |
| 0.20 | −0.1789 | −0.0273 | −0.0030 |
| 0.22 | −0.1920 | −0.0281 | −0.0032 |
| 0.24 | −0.2021 | −0.0284 | −0.0032 |

Its rise is its mean move away from the gap at ±0.04 Å⁻¹, and a parabola has m/mₑ = 3.81 eV Å² × k² over that rise. These masses are the fitted series' at this one point, and the next section's average over all the warm carriers. A rise that is smaller than the fit's miss of 1.4 meV gives only a rough one.

| Along | Rise (meV) | Mass (mₑ) |
| --- | --- | --- |
| [−1 0 0] | 13.20 | 0.46 |
| [0 1 0] | 2.30 | 2.7 |
| [1 1 2] | 0.30 | 20 |

The band at the electrons' edge, in eV from that edge, through k = (0.5, 0.5, 0):

| Distance (Å⁻¹) | Along [−1 0 0] | Along [0 1 0] | Along [1 1 2] |
| --- | --- | --- | --- |
| −0.24 | 0.1048 | 0.0166 | 0.0146 |
| −0.22 | 0.0907 | 0.0148 | 0.0139 |
| −0.20 | 0.0774 | 0.0130 | 0.0129 |
| −0.18 | 0.0649 | 0.0111 | 0.0115 |
| −0.16 | 0.0533 | 0.0093 | 0.0098 |
| −0.14 | 0.0425 | 0.0076 | 0.0081 |
| −0.12 | 0.0326 | 0.0060 | 0.0064 |
| −0.10 | 0.0236 | 0.0044 | 0.0048 |
| −0.08 | 0.0157 | 0.0031 | 0.0033 |
| −0.06 | 0.0091 | 0.0018 | 0.0020 |
| −0.04 | 0.0041 | 0.0008 | 0.0009 |
| −0.02 | 0.0010 | 0.0001 | 0.0001 |
| 0.00 | −0.0001 | −0.0001 | −0.0001 |
| 0.02 | 0.0010 | 0.0001 | 0.0001 |
| 0.04 | 0.0041 | 0.0008 | 0.0009 |
| 0.06 | 0.0091 | 0.0018 | 0.0020 |
| 0.08 | 0.0157 | 0.0031 | 0.0033 |
| 0.10 | 0.0236 | 0.0044 | 0.0048 |
| 0.12 | 0.0326 | 0.0060 | 0.0064 |
| 0.14 | 0.0425 | 0.0076 | 0.0081 |
| 0.16 | 0.0533 | 0.0093 | 0.0098 |
| 0.18 | 0.0649 | 0.0111 | 0.0115 |
| 0.20 | 0.0774 | 0.0130 | 0.0129 |
| 0.22 | 0.0907 | 0.0148 | 0.0139 |
| 0.24 | 0.1048 | 0.0166 | 0.0146 |

Its rises and masses are found in the same way. A rise that is smaller than the fit's miss gives only a rough mass.

| Along | Rise (meV) | Mass (mₑ) |
| --- | --- | --- |
| [−1 0 0] | 4.20 | 1.5 |
| [0 1 0] | 0.90 | 6.8 |
| [1 1 2] | 1.00 | 6.1 |

### Effective masses

The mass that counts for conduction averages over every valley and band that the carriers occupy. With one time τ between collisions, σ = ne²τ/m, so the calculated σ/τ and n give the tensor 1/m without any knowledge of τ.

For holes at 300 K, BoltzTraP2 returned these densities and conductivities, with σ/τ in 10¹⁶ S/(m s):

| Fermi level into the band (eV) | Holes per cm³ | xx | xy | xz | yy | yz | zz |
| --- | --- | --- | --- | --- | --- | --- | --- |
| −0.240 | 1.29×10¹⁶ | 0.0647 | −0.0010 | −0.0002 | 0.0032 | 0.0000 | 0.0002 |
| −0.220 | 2.79×10¹⁶ | 0.1403 | −0.0021 | −0.0003 | 0.0070 | 0.0000 | 0.0005 |
| −0.200 | 6.05×10¹⁶ | 0.3040 | −0.0045 | −0.0007 | 0.0152 | −0.0001 | 0.0010 |
| −0.180 | 1.31×10¹⁷ | 0.6589 | −0.0098 | −0.0016 | 0.0330 | −0.0001 | 0.0022 |
| −0.160 | 2.84×10¹⁷ | 1.4274 | −0.0212 | −0.0034 | 0.0714 | −0.0003 | 0.0047 |
| −0.140 | 6.15×10¹⁷ | 3.0907 | −0.0457 | −0.0073 | 0.1545 | −0.0006 | 0.0101 |
| −0.120 | 1.33×10¹⁸ | 6.6832 | −0.0983 | −0.0157 | 0.3336 | −0.0013 | 0.0218 |
| −0.100 | 2.87×10¹⁸ | 14.4109 | −0.2098 | −0.0339 | 0.7169 | −0.0028 | 0.0469 |
| −0.080 | 6.16×10¹⁸ | 30.8885 | −0.4394 | −0.0723 | 1.5253 | −0.0059 | 0.1002 |
| −0.060 | 1.31×10¹⁹ | 65.3847 | −0.8846 | −0.1519 | 3.1793 | −0.0118 | 0.2105 |
| −0.040 | 2.72×10¹⁹ | 134.9780 | −1.6373 | −0.3087 | 6.3624 | −0.0219 | 0.4278 |
| −0.020 | 5.42×10¹⁹ | 265.9120 | −2.5295 | −0.5924 | 11.8288 | −0.0352 | 0.8200 |

Between those rows, the 1.0×10¹⁷ holes per cm³ of a net doping of 10¹⁷ have this σ/τ, in the same unit:

```
    0.5025    -0.0075    -0.0012
   -0.0075     0.0252    -0.0001
   -0.0012    -0.0001     0.0016
```

Dividing by ne²/mₑ = 0.2818, also in that unit, gives 1/m in 1/mₑ:

```
    1.783    -0.026    -0.004
   -0.026     0.089     0.000
   -0.004     0.000     0.006
```

Its principal masses are 0.56 along [1 0 0], 11 along [0 1 0] and over 30 along [1 1 2]. The conductivity mass of grains side by side is their harmonic mean, 1.60 mₑ. The Fermi level lies 0.187 eV from the edge, inside the gap, where one parabolic band of free electrons would hold 1.81×10¹⁶ per cm³. The density-of-states mass is therefore (1.00×10¹⁷/1.81×10¹⁶)^(2/3) = 3.12 mₑ.

With four different tenths of the k-points left out of the fit, though never the two at the edges, the conductivity mass is 1.605, 1.595, 1.608 and 1.600. Its largest change, 0.011 mₑ, is taken as the error from the sampling.

For electrons at 300 K, BoltzTraP2 returned these densities and conductivities, with σ/τ in 10¹⁶ S/(m s):

| Fermi level into the band (eV) | Electrons per cm³ | xx | xy | xz | yy | yz | zz |
| --- | --- | --- | --- | --- | --- | --- | --- |
| −0.263 | 1.39×10¹⁶ | 0.0150 | 0.0002 | 0.0000 | 0.0005 | 0.0000 | 0.0003 |
| −0.243 | 3.01×10¹⁶ | 0.0326 | 0.0003 | 0.0000 | 0.0012 | 0.0000 | 0.0007 |
| −0.223 | 6.53×10¹⁶ | 0.0706 | 0.0007 | 0.0000 | 0.0025 | −0.0001 | 0.0015 |
| −0.203 | 1.42×10¹⁷ | 0.1529 | 0.0016 | −0.0001 | 0.0055 | −0.0002 | 0.0032 |
| −0.183 | 3.07×10¹⁷ | 0.3315 | 0.0035 | −0.0002 | 0.0120 | −0.0005 | 0.0069 |
| −0.163 | 6.65×10¹⁷ | 0.7181 | 0.0075 | −0.0005 | 0.0259 | −0.0010 | 0.0149 |
| −0.143 | 1.44×10¹⁸ | 1.5551 | 0.0163 | −0.0011 | 0.0561 | −0.0023 | 0.0323 |
| −0.123 | 3.11×10¹⁸ | 3.3637 | 0.0351 | −0.0024 | 0.1212 | −0.0049 | 0.0697 |
| −0.103 | 6.72×10¹⁸ | 7.2576 | 0.0755 | −0.0052 | 0.2610 | −0.0105 | 0.1496 |
| −0.083 | 1.44×10¹⁹ | 15.5762 | 0.1606 | −0.0114 | 0.5585 | −0.0226 | 0.3172 |
| −0.063 | 3.07×10¹⁹ | 33.0593 | 0.3345 | −0.0254 | 1.1781 | −0.0477 | 0.6564 |
| −0.043 | 6.38×10¹⁹ | 68.5992 | 0.6677 | −0.0578 | 2.4160 | −0.0979 | 1.2932 |

Between those rows, the 1.0×10¹⁷ electrons per cm³ of a net doping of 10¹⁷ have this σ/τ, in the same unit:

```
    0.108049     0.001132    -0.000076
    0.001132     0.003897    -0.000157
   -0.000076    -0.000157     0.002250
```

Dividing by ne²/mₑ = 0.2818, also in that unit, gives 1/m in 1/mₑ:

```
    0.38343     0.00402    -0.00027
    0.00402     0.01383    -0.00056
   -0.00027    -0.00056     0.00798
```

Its principal masses are 2.6 along [1 0 0], over 30 along [0 1 0] and over 30 along [1 1 2]. The conductivity mass of grains side by side is their harmonic mean, 7.40 mₑ. The Fermi level lies 0.212 eV from the edge, inside the gap, where one parabolic band of free electrons would hold 6.88×10¹⁵ per cm³. The density-of-states mass is therefore (1.00×10¹⁷/6.88×10¹⁵)^(2/3) = 5.96 mₑ.

With four different tenths of the k-points left out of the fit, though never the two at the edges, the conductivity mass is 7.450, 7.480, 7.388 and 7.410. Its largest change, 0.077 mₑ, is taken as the error from the sampling. BoltzTraP2's four fits and sums, for both carriers, took 10 s on 4 CPUs (Intel Xeon).

Hotter carriers reach further from the edge, where a band is no longer a parabola and other valleys begin:

| Carriers | T (K) | Lightest | Middle | Heaviest | Conductivity mass | Density-of-states mass |
| --- | --- | --- | --- | --- | --- | --- |
| holes | 300 | 0.561 | 11.3 | over 30 | 1.60 | 3.12 |
| holes | 600 | 0.841 | 13.6 | over 30 | 2.36 | 2.77 |
| holes | 900 | 1.32 | 13.5 | over 30 | 3.57 | 2.74 |
| electrons | 300 | 2.61 | over 30 | over 30 | 7.40 | 5.96 |
| electrons | 600 | 3.04 | over 30 | over 30 | 8.64 | 4.67 |
| electrons | 900 | 3.83 | over 30 | over 30 | 10.7 | 4.09 |

### The undoped crystal

A band holds carriers as N = 2(m kT/2πħ²)^(3/2) levels at its edge would, with m the density-of-states mass above. Heat then excites nᵢ = √(N_c N_v) exp(−E_g/2kT) of each kind. The gap is 1.398 + 0.765 = 2.163 eV, with the correction from the dielectric-dependent hybrid of r²SCAN, and is kept at its value for atoms at rest. Hybrids differ in how much exact exchange they mix in, and so in the gap. In the calculation of this polymorph's optics, HSE06 widens it by 2.012 − 1.391 = 0.621 eV. That would multiply nᵢ at 300 K by exp((0.765 − 0.621) eV/2kT), which is about 16, and shows how uncertain nᵢ is.

| T (K) | N_c (per cm³) | N_v (per cm³) | E_g/2kT | nᵢ (per cm³) | Fermi level above the valence top (eV) |
| --- | --- | --- | --- | --- | --- |
| 300 | 3.65×10²⁰ | 1.39×10²⁰ | 41.84 | 152 | 1.069 |
| 600 | 7.16×10²⁰ | 3.28×10²⁰ | 20.92 | 3.99×10¹¹ | 1.061 |
| 900 | 1.08×10²¹ | 5.91×10²⁰ | 13.95 | 7.02×10¹⁴ | 1.058 |

### Limits

A mass's error bar is its largest change when a tenth of the k-points is left out of the fit. That covers the sampling alone, and not the functional or the model. Along [0 1 0] and [1 1 2] the holes' mass is over 3, so their motion that way would be by hopping, and band transport's values along it aren't to be believed. Spin–orbit coupling is left out of S59, though heavy elements make up much of a band edge in the run that relaxed the cell, so that side's mass is uncertain. No Boltzmann mobility is given for holes. It would need the static permittivity and the elastic constants of this cell from DFT. No Boltzmann mobility is given for electrons. The electrons' conductivity mass is over 3 electron masses, so they would go only about an atomic spacing between collisions, and band transport doesn't describe them. Whether the crystal can be doped is a question for its defects.

## Thermoelectric transport in TiSi3PbSe9 (S59)

The bands are VASP's, in r²SCAN, with a Hubbard U where the polymorph has one.

The values are those of state S59, which stands for the polymorph. The bands, and any rates of scattering, are those of the calculation of the carriers.

### From the bands alone

The Seebeck coefficient S is the mean entropy that a carrier takes with it, over its charge. It depends on how the time between collisions changes with energy, and not on its size, so with few carriers, all of one kind, the bands nearly settle it. Rigid bands are filled to each doping. Two simple models show how much it hangs on the scattering: one time for all carriers, and a rate in proportion to the density of states, as sound waves give. σ/τ is the conductivity for each second of that one time. A mean S is tr(σS)/tr σ, in which each direction counts by its conductivity, so off-diagonal terms can put it outside the three entries shown. The second model's rate can turn the sign of S, which is that model's doing and no prediction. Where heat excites about as many carriers as the doping gives, electrons and holes cancel in S, which then hangs on the gap and on the ratio of their times.

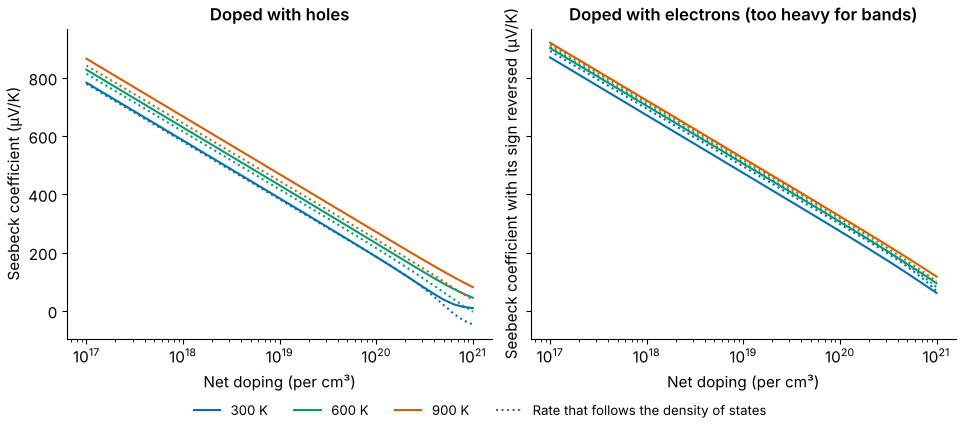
The Seebeck coefficient of TiSi3PbSe9 (S59) from its bands alone, for grains side by side. Solid lines give every carrier the same time between collisions, and dotted ones a rate of scattering in proportion to the density of states. Where the carriers are too heavy for bands, the values are only formal.

With holes, BoltzTraP2's sums give the following, with S in μV/K:

| T (K) | Net doping per cm³ | Fermi level into the band (eV) | S xx | S yy | S zz | Mean S | Mean S in the second model | σ/τ (S/(m s)) |
| --- | --- | --- | --- | --- | --- | --- | --- | --- |
| 300 | 10¹⁷ | −0.187 | +786 | +748 | +782 | +784 | +779 | 1.76×10¹⁵ |
| 300 | 3×10¹⁷ | −0.159 | +692 | +653 | +688 | +689 | +685 | 5.29×10¹⁵ |
| 300 | 10¹⁸ | −0.127 | +588 | +549 | +584 | +585 | +581 | 1.76×10¹⁶ |
| 300 | 3×10¹⁸ | −0.099 | +493 | +455 | +490 | +490 | +486 | 5.28×10¹⁶ |
| 300 | 10¹⁹ | −0.067 | +389 | +352 | +387 | +386 | +383 | 1.75×10¹⁷ |
| 300 | 3×10¹⁹ | −0.037 | +294 | +259 | +296 | +291 | +289 | 5.21×10¹⁷ |
| 300 | 10²⁰ | 0.000 | +186 | +166 | +205 | +185 | +186 | 1.67×10¹⁸ |
| 300 | 3×10²⁰ | +0.047 | +81 | +141 | +168 | +84 | +81 | 4.32×10¹⁸ |
| 300 | 10²¹ | +0.144 | −16 | +124 | +117 | +9 | −47 | 6.69×10¹⁸ |
| 600 | 10¹⁷ | −0.419 | +821 | +909 | +956 | +828 | +814 | 1.19×10¹⁵ |
| 600 | 3×10¹⁷ | −0.362 | +727 | +814 | +861 | +733 | +719 | 3.58×10¹⁵ |
| 600 | 10¹⁸ | −0.299 | +623 | +710 | +758 | +630 | +616 | 1.19×10¹⁶ |
| 600 | 3×10¹⁸ | −0.243 | +528 | +616 | +663 | +535 | +521 | 3.57×10¹⁶ |
| 600 | 10¹⁹ | −0.180 | +424 | +513 | +560 | +431 | +417 | 1.19×10¹⁷ |
| 600 | 3×10¹⁹ | −0.122 | +329 | +421 | +467 | +336 | +322 | 3.51×10¹⁷ |
| 600 | 10²⁰ | −0.055 | +223 | +325 | +369 | +232 | +215 | 1.12×10¹⁸ |
| 600 | 3×10²⁰ | +0.016 | +124 | +246 | +285 | +136 | +114 | 2.91×10¹⁸ |
| 600 | 10²¹ | +0.120 | +22 | +142 | +186 | +45 | −4 | 5.78×10¹⁸ |
| 900 | 10¹⁷ | −0.674 | +854 | +957 | +1013 | +866 | +842 | 7.89×10¹⁴ |
| 900 | 3×10¹⁷ | −0.588 | +759 | +862 | +918 | +771 | +748 | 2.37×10¹⁵ |
| 900 | 10¹⁸ | −0.495 | +655 | +758 | +815 | +667 | +644 | 7.89×10¹⁵ |
| 900 | 3×10¹⁸ | −0.410 | +561 | +664 | +720 | +573 | +549 | 2.36×10¹⁶ |
| 900 | 10¹⁹ | −0.316 | +457 | +560 | +616 | +469 | +445 | 7.85×10¹⁶ |
| 900 | 3×10¹⁹ | −0.230 | +362 | +466 | +522 | +374 | +350 | 2.33×10¹⁷ |
| 900 | 10²⁰ | −0.133 | +257 | +363 | +419 | +271 | +245 | 7.47×10¹⁷ |
| 900 | 3×10²⁰ | −0.038 | +162 | +271 | +325 | +177 | +147 | 2.00×10¹⁸ |
| 900 | 10²¹ | +0.086 | +60 | +164 | +220 | +81 | +37 | 4.58×10¹⁸ |

With four different tenths of the k-points left out of the fit, the mean S at 300 K and 10¹⁹ holes per cm³ is +385.2, +386.3, +385.8 and +386.0.

With electrons, which are too heavy for band transport, so that these are formal values, BoltzTraP2's sums give the following, with S in μV/K:

| T (K) | Net doping per cm³ | Fermi level into the band (eV) | S xx | S yy | S zz | Mean S | Mean S in the second model | σ/τ (S/(m s)) |
| --- | --- | --- | --- | --- | --- | --- | --- | --- |
| 300 | 10¹⁷ | −0.212 | −872 | −868 | −777 | −870 | −892 | 3.81×10¹⁴ |
| 300 | 3×10¹⁷ | −0.184 | −778 | −774 | −682 | −775 | −798 | 1.14×10¹⁵ |
| 300 | 10¹⁸ | −0.152 | −674 | −670 | −578 | −672 | −694 | 3.81×10¹⁵ |
| 300 | 3×10¹⁸ | −0.124 | −579 | −576 | −483 | −577 | −599 | 1.14×10¹⁶ |
| 300 | 10¹⁹ | −0.093 | −475 | −472 | −379 | −473 | −496 | 3.80×10¹⁶ |
| 300 | 3×10¹⁹ | −0.064 | −380 | −379 | −284 | −378 | −401 | 1.14×10¹⁷ |
| 300 | 10²⁰ | −0.030 | −275 | −279 | −177 | −274 | −298 | 3.76×10¹⁷ |
| 300 | 3×10²⁰ | +0.005 | −177 | −194 | −75 | −176 | −201 | 1.10×10¹⁸ |
| 300 | 10²¹ | +0.074 | −60 | −105 | −19 | −62 | −68 | 3.41×10¹⁸ |
| 600 | 10¹⁷ | −0.459 | −900 | −965 | −844 | −902 | −906 | 3.26×10¹⁴ |
| 600 | 3×10¹⁷ | −0.402 | −805 | −870 | −750 | −808 | −811 | 9.79×10¹⁴ |
| 600 | 10¹⁸ | −0.340 | −702 | −766 | −646 | −704 | −708 | 3.26×10¹⁵ |
| 600 | 3×10¹⁸ | −0.283 | −607 | −672 | −551 | −609 | −613 | 9.79×10¹⁵ |
| 600 | 10¹⁹ | −0.220 | −503 | −568 | −448 | −505 | −509 | 3.26×10¹⁶ |
| 600 | 3×10¹⁹ | −0.163 | −408 | −474 | −353 | −410 | −414 | 9.75×10¹⁶ |
| 600 | 10²⁰ | −0.098 | −303 | −371 | −250 | −305 | −308 | 3.22×10¹⁷ |
| 600 | 3×10²⁰ | −0.033 | −205 | −280 | −160 | −208 | −208 | 9.42×10¹⁷ |
| 600 | 10²¹ | +0.060 | −89 | −187 | −92 | −95 | −81 | 2.76×10¹⁸ |
| 900 | 10¹⁷ | −0.720 | −913 | −1035 | −895 | −921 | −914 | 2.64×10¹⁴ |
| 900 | 3×10¹⁷ | −0.635 | −819 | −940 | −800 | −826 | −820 | 7.93×10¹⁴ |
| 900 | 10¹⁸ | −0.542 | −715 | −837 | −697 | −723 | −716 | 2.64×10¹⁵ |
| 900 | 3×10¹⁸ | −0.456 | −620 | −742 | −602 | −628 | −621 | 7.93×10¹⁵ |
| 900 | 10¹⁹ | −0.363 | −516 | −638 | −498 | −524 | −517 | 2.64×10¹⁶ |
| 900 | 3×10¹⁹ | −0.277 | −421 | −544 | −404 | −429 | −422 | 7.89×10¹⁶ |
| 900 | 10²⁰ | −0.181 | −316 | −441 | −302 | −325 | −317 | 2.60×10¹⁷ |
| 900 | 3×10²⁰ | −0.088 | −219 | −348 | −211 | −228 | −219 | 7.53×10¹⁷ |
| 900 | 10²¹ | +0.032 | −104 | −252 | −123 | −118 | −102 | 2.17×10¹⁸ |

With four different tenths of the k-points left out of the fit, the mean S at 300 K and 10¹⁹ electrons per cm³ is −473.4, −474.4, −473.0 and −473.0.

### Limits

The error bar on a Seebeck coefficient from the bands alone is its largest change when a tenth of the k-points is left out of the fit. That covers the sampling alone, and not the functional or the model. Along [0 1 0] and [1 1 2] the holes' mass is over 3, so their motion that way would be by hopping, and band transport's values along it aren't to be believed. Spin–orbit coupling is left out of S59, though heavy elements make up much of a band edge in the run that relaxed the cell, so that side's mass is uncertain. No power factor is given for holes. It would need the static permittivity and the elastic constants of this cell from DFT. No power factor is given for electrons. The electrons' conductivity mass is over 3 electron masses, so they would go only about an atomic spacing between collisions, and band transport doesn't describe them. The electrons are so heavy that they may hop, and the Seebeck coefficient of a band then doesn't apply. The bands are taken as rigid, and as they are at 0 K. Whether the crystal can be doped so far, or survives these temperatures, isn't decided here.
